# Simulated properties of Dy5Al2N3F12, polymorph S4

The nominal charges in Dy5Al2N3F12 are Dy +3, Al +3, N -3 and F -1. A structure search gave the polymorphs and their orderings their names. “The learned potential” is the interatomic potential of that search. Our DFT code, like VASP, is a plane-wave DFT code. r²SCAN+EpsX is a hybrid whose share of exact exchange is set by the crystal's calculated ε∞. These logs supplement a report on the compound, whose other calculations supply the inputs that aren't derived here.

S4, an ordered state, as relaxed in r²SCAN+rVV10 with no U, in fractional coordinates:
P1; a 5.442, b 7.764, c 13.866, α 81.4, β 88.9, γ 84.6
Dy 0.024 0.007 0.127
Dy 0.525 0.074 0.912
Dy 0.909 0.958 0.408
Dy 0.416 0.721 0.580
Dy 0.906 0.453 0.459
Dy 0.444 0.150 0.603
Dy 0.300 0.683 0.831
Dy 0.795 0.598 0.197
Dy 0.864 0.414 0.758
Dy 0.346 0.297 0.277
Al 0.842 0.701 0.959
Al 0.340 0.677 0.066
Al 0.046 0.295 0.962
Al 0.546 0.269 0.077
N 0.995 0.520 0.898
N 0.489 0.470 0.131
N 0.291 0.168 0.034
N 0.789 0.174 0.004
N 0.002 0.738 0.071
N 0.504 0.769 0.951
F 0.557 0.102 0.388
F 0.096 0.695 0.484
F 0.790 0.207 0.530
F 0.308 0.374 0.493
F 0.631 0.668 0.725
F 0.148 0.599 0.688
F 0.693 0.908 0.566
F 0.112 0.282 0.657
F 0.127 0.201 0.847
F 0.631 0.132 0.194
F 0.028 0.228 0.382
F 0.633 0.449 0.339
F 0.636 0.168 0.743
F 0.311 0.912 0.699
F 0.223 0.982 0.517
F 0.107 0.536 0.316
F 0.642 0.705 0.445
F 0.843 0.833 0.276
F 0.183 0.025 0.278
F 0.671 0.472 0.601
F 0.440 0.807 0.154
F 0.955 0.870 0.867
F 0.504 0.408 0.842
F 0.003 0.338 0.188
Dy has 5 to 8 N/F at 2.13–2.53 Å (uncounted ones from 2.62); Al has 4 N/F at 1.80–1.89 Å.
By those neighbours, the Dy polyhedra share corners, edges and faces with one another and form a three-dimensional network; the Al polyhedra share corners with one another and form chains. All the bonds between cations and anions together form a three-dimensional network.

A calculation below may use another cell or other axes, or relax the structure again.

## Magnetism of Dy5Al2N3F12, polymorph S4

These runs look for the magnetic ground state. They fix a Hubbard U, try several fillings of the open shells, and go on to compare spin orders where there are any to compare.

Starting structure, polymorph S4, as r²SCAN+rVV10 relaxed it
atoms  volume (Å³ an atom)
44     13.108

Our DFT code, linear response in r²SCAN+U, polymorph S4, in a first state, with U in = Dy 4.0 eV, cell repeated 2×1×1
Crystal: 88 atoms, lattice volume = 1153.533 Å³
The response gave no U.

Mean energy of the shell's filled levels (eV), polymorph S4, and the U at which r²SCAN+U meets HSE06: U in + (HSE06 − at U in) / (at U in + 1 − at U in)
element  measured from                      HSE06  at U in  at U in + 1  U (eV)
Dy       the mean of the filled F p levels  0.449  -0.24    -0.802       2.77

Our DFT code, linear response in r²SCAN+U, polymorph S4, in the lowest state of the search below, with U in = Dy 2.77 eV, cell repeated 2×1×1
Crystal: 88 atoms, lattice volume = 1153.533 Å³
The response gave no U.

Mean energy of the shell's filled levels (eV), polymorph S4, and the U at which r²SCAN+U meets HSE06: U in + (HSE06 − at U in) / (at U in + 1 − at U in)
element  measured from                      HSE06  at U in  at U in + 1  U (eV)
Dy       the mean of the filled F p levels  0.446  0.465    -0.11        2.8

U by element, polymorph S4. The U used comes from the state before the last search, as the mean over that element's sites, and the last column is how far it moves when recalculated in that search's lowest state
element  U used (eV)  from              change (eV)
Dy       2.77         matched to HSE06  0.03

Occupation-matrix control in r²SCAN+U, polymorph S4, Dy with 9 electrons: 37 of 37 starts converged (its two orbital bases give 37 distinct high-spin fillings), and the lowest 10 are listed.

start                                                                above lowest (eV an ion)  gap (eV)  moments (μB)
↑ z3 xz2 yz2 z(x2-y2) xyz x(x2-3y2) y(3x2-y2), ↓ z(x2-y2) x(x2-3y2)  0.0000                    1.36      Dy |m| 4.91 to 4.93
↑ x3 y3 z3 x(y2-z2) y(z2-x2) z(x2-y2) xyz, ↓ x(y2-z2) xyz            0.0004                    1.37      Dy |m| 4.90 to 4.93
↑ x3 y3 z3 x(y2-z2) y(z2-x2) z(x2-y2) xyz, ↓ z3 xyz                  0.0007                    1.35      Dy |m| 4.91 to 4.93
↑ z3 xz2 yz2 z(x2-y2) xyz x(x2-3y2) y(3x2-y2), ↓ yz2 x(x2-3y2)       0.0013                    1.35      Dy |m| 4.91 to 4.93
↑ z3 xz2 yz2 z(x2-y2) xyz x(x2-3y2) y(3x2-y2), ↓ z(x2-y2) y(3x2-y2)  0.0015                    1.35      Dy |m| 4.91 to 4.93
↑ z3 xz2 yz2 z(x2-y2) xyz x(x2-3y2) y(3x2-y2), ↓ xyz y(3x2-y2)       0.0020                    1.33      Dy |m| 4.91 to 4.93
↑ x3 y3 z3 x(y2-z2) y(z2-x2) z(x2-y2) xyz, ↓ y3 x(y2-z2)             0.0022                    1.35      Dy |m| 4.90 to 4.93
↑ x3 y3 z3 x(y2-z2) y(z2-x2) z(x2-y2) xyz, ↓ y(z2-x2) z(x2-y2)       0.0025                    1.33      Dy |m| 4.90 to 4.93
↑ x3 y3 z3 x(y2-z2) y(z2-x2) z(x2-y2) xyz, ↓ z(x2-y2) xyz            0.0026                    1.34      Dy |m| 4.91 to 4.93
↑ x3 y3 z3 x(y2-z2) y(z2-x2) z(x2-y2) xyz, ↓ x(y2-z2) y(z2-x2)       0.0027                    1.36      Dy |m| 4.91 to 4.93

The routes to the ground state at that U, polymorph S4. Each is named for its start, which the run is free to leave. The fillings tried have the nominal charge's count of electrons, or one within an electron of it. Where none of them beat the state that the search began with, an element's lowest filling is that state's
route                          E (eV)         gap (eV)  moments (μB)
lowest of all                  -130169.75454  1.358     Dy |m| 4.91 to 4.93
each element's lowest filling  -130169.75331  1.359     Dy |m| 4.91 to 4.93
Our code's search              -130165.7424   0.465     Dy |m| 1.02 to 4.93
U-ramping                      not converged            none

Unlike fillings after relaxation of the cell and atoms in r²SCAN+U+D4, polymorph S4. The spin orders are calculated on filling 1
state      atoms  volume (Å³ an atom)  space group  E (eV)         gap (eV)  moments (μB)
filling 1  44     13.306               P1           -130172.8204   1.356     Dy |m| 4.91 to 4.94
filling 2  44     13.308               P1           -130172.80897  1.298     Dy |m| 4.91 to 4.94
filling 3  44     13.302               P1           -130164.21283  0.001     Dy |m| 0.99 to 4.94

The same in HSE06+D4, polymorph S4
state      E (eV)         gap (eV)  moments (μB)
filling 1  -130000.72754  3.577     Dy |m| 4.91 to 4.94
filling 3  -129997.26147  2.212     Dy |m| 1.02 to 4.94

The primitive cell to which the supercells and wavevectors below refer, and its spins, polymorph S4
a =   5.4955   0.0108   0.0006  (Å; length 5.495)
b =   0.7433   7.7698  -0.0168  (Å; length 7.805)
c =   0.2804   2.0680  13.7096  (Å; length 13.868)
element  fractional position   moment (μB)
Dy       0.0338 0.0068 0.1263  +4.94
Dy       0.5379 0.0712 0.9129  +4.92
Dy       0.9113 0.9529 0.4080  +4.91
Dy       0.4141 0.7269 0.5825  +4.92
Dy       0.9125 0.4479 0.4617  +4.92
Dy       0.4464 0.1580 0.6030  +4.92
Dy       0.2959 0.6869 0.8337  +4.92
Dy       0.7955 0.5960 0.1975  +4.93
Dy       0.8613 0.4190 0.7589  +4.93
Dy       0.3476 0.2967 0.2803  +4.93

The order that is called the lowest from here on, polymorph S4
uduuuddduu in 100/010/001

Heisenberg fit, E = −Σ J s·s′ over pairs of unit spins within 7.0 Å, polymorph S4: 38 orders, rms energy 0.384 meV, rms miss of an order that is left out 0.181 meV
pair   distance (Å)  pairs a cell  J (meV)         error (meV)
Dy–Dy  3.44–3.61     5             -0.084          0.009
Dy–Dy  3.68–3.87     9             0.031           0.006
Dy–Dy  3.89–4.08     12            0.008           0.005
Dy–Dy  4.10–4.28     4             0.017           0.009
Dy–Dy  4.35–4.51     6             0.003           0.009
Dy–Dy  4.59–4.73     3             -0.026          0.011
Dy–Dy  4.83–4.89     3             -0.006          0.010
Dy–Dy  5.04–5.18     4             -0.000          0.008
Dy–Dy  5.41–5.58     12            0.003           0.003
Dy–Dy  5.63–5.78     8             not determined
Dy–Dy  5.89–6.04     10            not determined
Dy–Dy  6.09–6.27     7             not determined
Dy–Dy  6.30–6.49     12            not determined
Dy–Dy  6.52–6.71     13            not determined
Dy–Dy  6.76–6.92     8             not determined
Dy–Dy  6.99–6.99     1             not determined

No Monte Carlo for polymorph S4, as the fit doesn't determine the couplings: it misses an order that is left out by over two fifths of the rms energy
range of the orders' energies, a spin, over k_B (K): 1.72

The lowest order after its own relaxation in r²SCAN+U+D4, polymorph S4
state         atoms  volume (Å³ an atom)  space group  E (eV)         gap (eV)  moments (μB)
lowest order  44     13.306               P1           -130172.82125  1.405     Dy |m| 4.91 to 4.94



Our DFT code, the run with spin–orbit coupling, polymorph S4. Fully relativistic potentials give this energy a zero of its own.
r²SCAN+U gives a shell that isn't half full too little orbital moment, in an f shell by several times, so its orbital and total moments here are unreliable
Magnetization: |M| = 3.9748 μB,  M = (+3.9748, -0.0086, +0.0052) μB
E sigma→0 (E₀):  -129962.476429 eV
--- Hubbard shell moments (per corrected site; Tr N in electrons; μ in μ_B) ---
  shell 0 (Dy): Tr N=9.0296  μ_S=(+4.8621, +0.0008, +0.0013)  μ_L=(+0.7994, +0.0105, +0.0200)  μ=(+5.6615, +0.0113, +0.0213)
  shell 1 (Dy): Tr N=9.0366  μ_S=(-4.8547, -0.0003, +0.0010)  μ_L=(-0.8035, +0.0002, +0.0108)  μ=(-5.6583, -0.0001, +0.0118)
  shell 2 (Dy): Tr N=9.0106  μ_S=(+4.8714, -0.0027, +0.0004)  μ_L=(+0.6592, -0.0460, +0.0047)  μ=(+5.5306, -0.0487, +0.0051)
  shell 3 (Dy): Tr N=9.0198  μ_S=(+4.8667, +0.0018, -0.0005)  μ_L=(+0.6546, +0.0282, -0.0083)  μ=(+5.5213, +0.0300, -0.0088)
  shell 4 (Dy): Tr N=9.0308  μ_S=(-0.9678, -0.0068, +0.0020)  μ_L=(+0.0415, -0.0185, -0.0050)  μ=(-0.9263, -0.0252, -0.0030)
  (the other shells' lines are left out)

Our DFT code, high-frequency dielectric tensor by linear response in HSE06, polymorph S4, and the hybrid's share of exact exchange
  2.997    0.092   -0.009
  0.092    2.956   -0.002
 -0.009   -0.002    2.847
3 / trace = 3 / 8.800 = 0.341
Our DFT code warned that the k-mesh looks too coarse for this response.

On the structure relaxed in r2SCAN+EpsX+D4, polymorph S4 (44 atoms, P1, 13.128 Å³ an atom). The gaps are between the points of a coarse k-mesh, and so are upper limits
method and order                E (eV)         gap (eV)  net moment (μB)  moments (μB)
r2SCAN+EpsX+D4, lowest order    -130118.59981  6.677     10.0             Dy |m| 4.93 to 4.97
r2SCAN+EpsX+D4, parallel spins  -130118.58586  6.593     50.0             Dy |m| 4.93 to 4.97
HSE06+D4, lowest order          -130000.70564  3.68      10.0             Dy |m| 4.90 to 4.94

The lowest order's own cell after that relaxation, and its moments over 0.3 μB, polymorph S4
a =   5.4771   0.0187   0.0020  (Å; length 5.477)
b =   0.7520   7.7326  -0.0208  (Å; length 7.769)
c =   0.2861   2.0506  13.6384  (Å; length 13.795)
element  fractional position   moment (μB)
Dy       0.0339 0.0087 0.1267  +4.97
Dy       0.5380 0.0721 0.9133  -4.95
Dy       0.9121 0.9525 0.4082  +4.93
Dy       0.4134 0.7254 0.5824  +4.94
Dy       0.9133 0.4462 0.4626  +4.94
Dy       0.4467 0.1573 0.6029  -4.94
Dy       0.2953 0.6869 0.8340  -4.95
Dy       0.7957 0.5962 0.1973  -4.96
Dy       0.8616 0.4180 0.7592  +4.96
Dy       0.3483 0.2961 0.2818  +4.96

### Limits

An order is the lowest only among the collinear ones that were tried, and on the one state of the open shells that they started from. Any temperature is for classical spins with fitted couplings. For an open f shell that isn't half filled, those leave out the shell's large anisotropy, and the temperature is no prediction.

## Charges and bonding of Dy5Al2N3F12 in polymorph S4

It is one ordered structure, in space group P1.

Bader's analysis divides space at the surfaces across which the electron density has no gradient, so that each nucleus has a basin. The basins were found in the density of all electrons, rebuilt from the projector-augmented waves, with the weights of Yu and Trinkle in critic2. The smooth valence density was then added up in them, since a grid can't resolve the cusps at the nuclei.

The cell has 44 atoms, and these vectors in Å, which fix the axes x, y and z and all fractional coordinates: a₁ = (5.4421, 0.0012, -0.0032); a₂ = (0.7225, 7.7301, -0.0089); a₃ = (0.2645, 2.0721, 13.7082). The 4f electrons of Dy are kept in the core, so their levels, moments and transitions are left out. The density is that of r²SCAN+rVV10 in VASP at 600 eV, on a 3×2×2 mesh of k-points, and is tabulated on a grid of 96×144×240 points.

```
       N       E                     dE             d eps       ncg     rms          rms(c)
DAV:   1    -0.626162891001E+03   -0.62616E+03   -0.95295E+00  4136   0.175E+01    0.592E+00
DAV:   2    -0.626137269047E+03    0.25622E-01   -0.12001E+00  4464   0.564E+00    0.403E+00
DAV:   3    -0.626131269953E+03    0.59991E-02   -0.32871E-01  4784   0.295E+00    0.208E+00
DAV:   4    -0.626122655536E+03    0.86144E-02   -0.93734E-02  4672   0.162E+00    0.791E-01
DAV:   5    -0.626121887968E+03    0.76757E-03   -0.53839E-03  4488   0.380E-01    0.221E-01
DAV:   6    -0.626121921700E+03   -0.33733E-04   -0.17252E-03  4664   0.204E-01    0.119E-01
DAV:   7    -0.626121892303E+03    0.29397E-04   -0.14782E-04  3968   0.636E-02    0.671E-02
DAV:   8    -0.626121856229E+03    0.36074E-04   -0.52489E-05  3320   0.699E-02    0.142E-02
DAV:   9    -0.626121863503E+03   -0.72739E-05   -0.93593E-05  3784   0.421E-02
   1 F= -.62612186E+03 E0= -.62612186E+03  d E =-.683517E-18
```

This is critic2's table, with the atoms in order of atomic number. Volumes are in bohr³, each of 0.14818 Å³. The last column has the valence electrons in each basin, and the columns cp, ncp and mult, which label the sites, aren't used. Nor are Pop and Lap, the sums of the whole density and its Laplacian, which the cusps spoil.

```
* Integrated atomic properties
# Integrable properties 1 to 4
# Id   cp   ncp   Name  Z   mult     Volume            Pop             Lap          electrons
  1    1    1      N    7   --   1.22630133E+02  9.16532586E+00  2.75493922E-01  7.12525323E+00
  2    2    2      N    7   --   1.23600567E+02  9.18164235E+00 -7.09744258E-02  7.13502790E+00
  3    3    3      N    7   --   1.14444128E+02  9.19791332E+00 -4.33963104E-02  7.09341920E+00
  4    4    4      N    7   --   1.14991387E+02  9.16876570E+00 -2.99390663E-02  7.09206143E+00
  5    5    5      N    7   --   1.24760201E+02  9.20802762E+00  6.92163903E-01  7.13957958E+00
  6    6    6      N    7   --   1.27463189E+02  9.18293836E+00  2.83909699E-01  7.13854770E+00
  7    7    7      F    9   --   8.63984187E+01  9.76632970E+00 -6.31069362E-01  7.75503091E+00
  8    8    8      F    9   --   8.90558477E+01  9.85212727E+00  7.50598646E-02  7.77295644E+00
  9    9    9      F    9   --   7.90732332E+01  9.79309511E+00 -1.67981187E+00  7.75222332E+00
  10   10   10     F    9   --   8.72524432E+01  9.78036278E+00  1.07764390E+00  7.77689676E+00
  11   11   11     F    9   --   8.61168205E+01  9.79390361E+00 -2.12778659E-02  7.76919172E+00
  12   12   12     F    9   --   9.34217296E+01  9.84900228E+00 -8.41206861E-02  7.78257482E+00
  13   13   13     F    9   --   9.15920235E+01  9.78035334E+00  2.91005096E-01  7.76300854E+00
  14   14   14     F    9   --   9.26808950E+01  9.77080917E+00  9.75435366E-02  7.76879119E+00
  15   15   15     F    9   --   8.87639587E+01  9.91924236E+00 -3.04744793E-01  7.84533274E+00
  16   16   16     F    9   --   8.46515390E+01  9.83507136E+00  4.09099982E-03  7.84569225E+00
  17   17   17     F    9   --   7.13891324E+01  9.77900591E+00 -7.32642920E-01  7.75700896E+00
  18   18   18     F    9   --   8.68460429E+01  9.78401901E+00 -1.72086488E-01  7.77273542E+00
  19   19   19     F    9   --   1.02682100E+02  9.84119549E+00  1.54068728E-01  7.78487478E+00
  20   20   20     F    9   --   1.00226221E+02  9.79056493E+00  5.92275502E-02  7.77760001E+00
  21   21   21     F    9   --   8.47907388E+01  9.77738390E+00 -1.24142345E-01  7.76732767E+00
  22   22   22     F    9   --   8.99038589E+01  9.82589348E+00 -4.50633581E-02  7.77325074E+00
  23   23   23     F    9   --   9.37903731E+01  9.76599319E+00  7.16523882E-02  7.77382600E+00
  24   24   24     F    9   --   9.01514411E+01  9.88797396E+00  3.44642454E-01  7.77667057E+00
  25   25   25     F    9   --   9.36554401E+01  9.76466473E+00 -3.45201150E-02  7.77487446E+00
  26   26   26     F    9   --   8.31421444E+01  9.79091721E+00 -2.30635274E-01  7.78771338E+00
  27   27   27     F    9   --   1.00254622E+02  9.90196832E+00  5.01072518E-02  7.86768990E+00
  28   28   28     F    9   --   1.04697621E+02  9.87247326E+00  6.00925315E-02  7.86410693E+00
  29   29   29     F    9   --   8.66029596E+01  9.82864811E+00 -5.40377811E-03  7.80045603E+00
  30   30   30     F    9   --   8.48508886E+01  9.81466493E+00 -7.47715109E-01  7.79606674E+00
  31   31   31     Al   13  --   2.80058649E+01  1.10552395E+01 -7.74783494E-02  5.89138925E-01
  32   32   32     Al   13  --   2.75045413E+01  1.04471509E+01  9.70084222E-03  5.86245482E-01
  33   33   33     Al   13  --   2.71968235E+01  1.04056951E+01  1.88090954E-01  5.88758429E-01
  34   34   34     Al   13  --   2.76258379E+01  1.03941620E+01  8.54523437E-02  5.94565396E-01
  35   35   35     Dy   66  --   9.59383735E+01  6.15793424E+01 -1.44678111E-01  6.91486334E+00
  36   36   36     Dy   66  --   1.03100827E+02  6.19639328E+01 -1.47686476E-01  6.96269137E+00
  37   37   37     Dy   66  --   8.90024948E+01  6.33218522E+01  1.98513633E+00  6.67737701E+00
  38   38   38     Dy   66  --   8.50401845E+01  6.37475414E+01 -2.07132308E-01  6.71954590E+00
  39   39   39     Dy   66  --   8.45547994E+01  6.61616367E+01 -5.83388715E-01  6.70801419E+00
  40   40   40     Dy   66  --   8.81097746E+01  6.08420838E+01  8.17769952E-01  6.70177565E+00
  41   41   41     Dy   66  --   9.26838859E+01  6.15522763E+01 -1.62282971E-01  6.89730187E+00
  42   42   42     Dy   66  --   9.13481380E+01  6.19298599E+01  6.09431419E-02  6.88319118E+00
  43   43   43     Dy   66  --   8.65951083E+01  6.31582944E+01 -3.43388026E-01  6.77947913E+00
  44   44   44     Dy   66  --   8.56294457E+01  6.13306269E+01 -6.02166612E-02  6.76726190E+00
------------------------------------------------------------------------------------------------
  Sum                            3.89221620E+03  9.58559971E+02 -1.07370154E-11  2.99999999E+02
```

critic2 took 13.6 s, reading the grids included, with 16 threads (AMD EPYC).

The basins hold 300.000 of the cell's 300 valence electrons, and fill 576.77 of its 576.77 Å³. An atom's charge is the valence count that the calculation gives it, less the electrons N in its basin. Its radius is that of a sphere of the basin's volume.

| Site | Atoms | Fractional position | Valence | N | Charge (e) | Volume (Å³) | Radius (Å) |
| --- | --- | --- | --- | --- | --- | --- | --- |
| Dy1 | 1 | 0.024 0.007 0.127 | 9 | 6.915 | +2.085 | 14.22 | 1.50 |
| Dy2 | 1 | 0.525 0.074 0.912 | 9 | 6.963 | +2.037 | 15.28 | 1.54 |
| Dy3 | 1 | 0.909 0.958 0.408 | 9 | 6.677 | +2.323 | 13.19 | 1.47 |
| Dy4 | 1 | 0.416 0.721 0.580 | 9 | 6.720 | +2.280 | 12.60 | 1.44 |
| Dy5 | 1 | 0.906 0.453 0.459 | 9 | 6.708 | +2.292 | 12.53 | 1.44 |
| Dy6 | 1 | 0.444 0.150 0.603 | 9 | 6.702 | +2.298 | 13.06 | 1.46 |
| Dy7 | 1 | 0.300 0.683 0.831 | 9 | 6.897 | +2.103 | 13.73 | 1.49 |
| Dy8 | 1 | 0.795 0.598 0.197 | 9 | 6.883 | +2.117 | 13.54 | 1.48 |
| Dy9 | 1 | 0.864 0.414 0.758 | 9 | 6.779 | +2.221 | 12.83 | 1.45 |
| Dy10 | 1 | 0.346 0.297 0.277 | 9 | 6.767 | +2.233 | 12.69 | 1.45 |
| Al1 | 1 | 0.842 0.701 0.959 | 3 | 0.589 | +2.411 | 4.15 | 1.00 |
| Al2 | 1 | 0.340 0.677 0.066 | 3 | 0.586 | +2.414 | 4.08 | 0.99 |
| Al3 | 1 | 0.046 0.295 0.962 | 3 | 0.589 | +2.411 | 4.03 | 0.99 |
| Al4 | 1 | 0.546 0.269 0.077 | 3 | 0.595 | +2.405 | 4.09 | 0.99 |
| N1 | 1 | 0.995 0.520 0.898 | 5 | 7.125 | -2.125 | 18.17 | 1.63 |
| N2 | 1 | 0.489 0.470 0.131 | 5 | 7.135 | -2.135 | 18.32 | 1.64 |
| N3 | 1 | 0.291 0.168 0.034 | 5 | 7.093 | -2.093 | 16.96 | 1.59 |
| N4 | 1 | 0.789 0.174 0.004 | 5 | 7.092 | -2.092 | 17.04 | 1.60 |
| N5 | 1 | 0.002 0.738 0.071 | 5 | 7.140 | -2.140 | 18.49 | 1.64 |
| N6 | 1 | 0.504 0.769 0.951 | 5 | 7.138 | -2.138 | 18.89 | 1.65 |
| F1 | 1 | 0.557 0.102 0.388 | 7 | 7.755 | -0.755 | 12.80 | 1.45 |
| F2 | 1 | 0.096 0.695 0.484 | 7 | 7.773 | -0.773 | 13.20 | 1.47 |
| F3 | 1 | 0.790 0.207 0.530 | 7 | 7.752 | -0.752 | 11.72 | 1.41 |
| F4 | 1 | 0.308 0.374 0.493 | 7 | 7.777 | -0.777 | 12.93 | 1.46 |
| F5 | 1 | 0.631 0.668 0.725 | 7 | 7.769 | -0.769 | 12.76 | 1.45 |
| F6 | 1 | 0.148 0.599 0.688 | 7 | 7.783 | -0.783 | 13.84 | 1.49 |
| F7 | 1 | 0.693 0.908 0.566 | 7 | 7.763 | -0.763 | 13.57 | 1.48 |
| F8 | 1 | 0.112 0.282 0.657 | 7 | 7.769 | -0.769 | 13.73 | 1.49 |
| F9 | 1 | 0.127 0.201 0.847 | 7 | 7.845 | -0.845 | 13.15 | 1.46 |
| F10 | 1 | 0.631 0.132 0.194 | 7 | 7.846 | -0.846 | 12.54 | 1.44 |
| F11 | 1 | 0.028 0.228 0.382 | 7 | 7.757 | -0.757 | 10.58 | 1.36 |
| F12 | 1 | 0.633 0.449 0.339 | 7 | 7.773 | -0.773 | 12.87 | 1.45 |
| F13 | 1 | 0.636 0.168 0.743 | 7 | 7.785 | -0.785 | 15.22 | 1.54 |
| F14 | 1 | 0.311 0.912 0.699 | 7 | 7.778 | -0.778 | 14.85 | 1.52 |
| F15 | 1 | 0.223 0.982 0.517 | 7 | 7.767 | -0.767 | 12.56 | 1.44 |
| F16 | 1 | 0.107 0.536 0.316 | 7 | 7.773 | -0.773 | 13.32 | 1.47 |
| F17 | 1 | 0.642 0.705 0.445 | 7 | 7.774 | -0.774 | 13.90 | 1.49 |
| F18 | 1 | 0.843 0.833 0.276 | 7 | 7.777 | -0.777 | 13.36 | 1.47 |
| F19 | 1 | 0.183 0.025 0.278 | 7 | 7.775 | -0.775 | 13.88 | 1.49 |
| F20 | 1 | 0.671 0.472 0.602 | 7 | 7.788 | -0.788 | 12.32 | 1.43 |
| F21 | 1 | 0.440 0.807 0.154 | 7 | 7.868 | -0.868 | 14.86 | 1.53 |
| F22 | 1 | 0.955 0.870 0.867 | 7 | 7.864 | -0.864 | 15.51 | 1.55 |
| F23 | 1 | 0.504 0.408 0.842 | 7 | 7.801 | -0.801 | 12.83 | 1.45 |
| F24 | 1 | 0.003 0.338 0.188 | 7 | 7.796 | -0.796 | 12.57 | 1.44 |

For an error bar the charges were found again in r²SCAN with lighter settings: 500 eV, a 2×2×1 mesh, a grid of 80×108×192 points and no rVV10.

```
* Integrated atomic properties
# Integrable properties 1 to 4
# Id   cp   ncp   Name  Z   mult     Volume            Pop             Lap          electrons
  1    1    1      N    7   --   1.21885385E+02  9.14664641E+00 -3.74448495E-01  7.11888283E+00
  2    2    2      N    7   --   1.22782089E+02  9.20876987E+00 -5.73652521E-01  7.12882661E+00
  3    3    3      N    7   --   1.14652087E+02  9.13839341E+00  7.29143400E-02  7.09290510E+00
  4    4    4      N    7   --   1.15319258E+02  9.20564732E+00 -6.49385643E-01  7.09241783E+00
  5    5    5      N    7   --   1.24665260E+02  9.17956507E+00  8.03983084E-01  7.13607666E+00
  6    6    6      N    7   --   1.27191860E+02  9.17799109E+00 -4.03342780E+00  7.13393269E+00
  7    7    7      F    9   --   8.64358071E+01  9.73232863E+00 -1.92064143E+00  7.75590052E+00
  8    8    8      F    9   --   8.88237170E+01  9.89717690E+00 -7.96802353E-02  7.77300349E+00
  9    9    9      F    9   --   7.90136987E+01  9.78772494E+00 -7.99618589E-01  7.75259625E+00
  10   10   10     F    9   --   8.74227344E+01  9.72528678E+00 -8.77729862E-01  7.77854338E+00
  11   11   11     F    9   --   8.58045887E+01  9.76714915E+00  9.00966931E-03  7.76989802E+00
  12   12   12     F    9   --   9.34110106E+01  9.83679898E+00  1.19455364E-01  7.78264692E+00
  13   13   13     F    9   --   9.16784482E+01  9.76763495E+00  5.50231317E-02  7.76418588E+00
  14   14   14     F    9   --   9.29289511E+01  9.77614439E+00  6.05349289E-02  7.77029642E+00
  15   15   15     F    9   --   8.86981061E+01  9.81376262E+00 -2.22284565E-02  7.84418853E+00
  16   16   16     F    9   --   8.46839863E+01  9.81997397E+00 -6.10699652E-02  7.84484411E+00
  17   17   17     F    9   --   7.12576128E+01  9.73233146E+00 -1.49808373E-02  7.75733547E+00
  18   18   18     F    9   --   8.69000824E+01  9.75318075E+00 -3.27290166E-01  7.77369823E+00
  19   19   19     F    9   --   1.01912147E+02  9.80418255E+00 -1.64278665E+00  7.78383641E+00
  20   20   20     F    9   --   1.00318400E+02  9.79194455E+00  2.81928093E-01  7.77806981E+00
  21   21   21     F    9   --   8.48141339E+01  9.89245023E+00  1.00588385E-01  7.76837101E+00
  22   22   22     F    9   --   8.99685733E+01  9.74992293E+00  3.01959762E-02  7.77396046E+00
  23   23   23     F    9   --   9.36936018E+01  9.73975529E+00  5.59605843E-02  7.77435449E+00
  24   24   24     F    9   --   8.97635307E+01  9.83566607E+00  5.52856869E-02  7.77621607E+00
  25   25   25     F    9   --   9.34467446E+01  9.73025225E+00 -1.11420345E+00  7.77570675E+00
  26   26   26     F    9   --   8.27308977E+01  9.76359168E+00  2.31359343E-01  7.78659197E+00
  27   27   27     F    9   --   1.00540825E+02  9.84118899E+00  3.89822435E-01  7.86625961E+00
  28   28   28     F    9   --   1.04264755E+02  9.82744360E+00  3.37935008E-01  7.86197285E+00
  29   29   29     F    9   --   8.64908302E+01  9.78497160E+00  2.67515456E+00  7.79949871E+00
  30   30   30     F    9   --   8.47630604E+01  9.78848588E+00  1.02158369E+00  7.79527652E+00
  31   31   31     Al   13  --   2.85084097E+01  1.05256664E+01  1.51339262E-01  5.97412233E-01
  32   32   32     Al   13  --   2.79607988E+01  1.07208891E+01  3.38690459E-01  5.94082313E-01
  33   33   33     Al   13  --   2.72847560E+01  1.04163740E+01  1.61805063E-02  5.92220329E-01
  34   34   34     Al   13  --   2.77619494E+01  1.06227871E+01  5.12317380E-01  5.98215877E-01
  35   35   35     Dy   66  --   9.59943157E+01  6.21987453E+01 -1.87908514E+00  6.91581068E+00
  36   36   36     Dy   66  --   1.03087699E+02  8.30940983E+01  3.32327005E+00  6.96317373E+00
  37   37   37     Dy   66  --   8.90471800E+01  5.97734589E+01  8.11457932E-01  6.67576649E+00
  38   38   38     Dy   66  --   8.52754683E+01  6.15893886E+01 -7.26936837E-01  6.71765643E+00
  39   39   39     Dy   66  --   8.46162153E+01  6.35731692E+01 -2.59731524E-01  6.70448519E+00
  40   40   40     Dy   66  --   8.80775432E+01  6.15160767E+01  8.09930682E-01  6.69896262E+00
  41   41   41     Dy   66  --   9.30731935E+01  6.15768525E+01  6.16082539E-01  6.89991153E+00
  42   42   42     Dy   66  --   9.14965149E+01  5.99131359E+01  6.76466304E-02  6.88452602E+00
  43   43   43     Dy   66  --   8.69802471E+01  6.02789702E+01  2.27978840E-01  6.78001662E+00
  44   44   44     Dy   66  --   8.59372268E+01  6.35508311E+01  2.18786693E+00  6.76697795E+00
  45    --   --    ??   --  --   8.52496874E-01  4.89334610E-04 -6.59789213E-03  4.84771004E-04
------------------------------------------------------------------------------------------------
  Sum                            3.89221620E+03  9.69367295E+02 -1.05264183E-11  2.99999996E+02
```

critic2 took 5.4 s, reading the grids included, with 16 threads (AMD EPYC).

Then they were found with those settings in the hybrid HSE06.

```
       N       E                     dE             d eps       ncg     rms          rms(c)
DAV:   1    -0.358897486124E+03   -0.35890E+03   -0.49068E+00  1668   0.895E+00    0.805E+00
DAV:   2    -0.358946605592E+03   -0.49119E-01   -0.39662E-01  2152   0.201E+00    0.118E+01
DAV:   3    -0.358937945332E+03    0.86603E-02   -0.22011E-02  2056   0.646E-01    0.976E+00
DAV:   4    -0.358932846480E+03    0.50989E-02   -0.50023E-03  1424   0.269E-01    0.744E+00
DAV:   5    -0.358930517374E+03    0.23291E-02   -0.39471E-03  1500   0.192E-01    0.561E+00
DAV:   6    -0.358929414505E+03    0.11029E-02   -0.87699E-04  1112   0.143E-01    0.421E+00
DAV:   7    -0.358928866686E+03    0.54782E-03   -0.75213E-04   928   0.112E-01    0.314E+00
DAV:   8    -0.358928603410E+03    0.26328E-03   -0.47524E-04   964   0.120E-01    0.235E+00
DAV:   9    -0.358928478769E+03    0.12464E-03   -0.36388E-04   848   0.927E-02    0.175E+00
DAV:  10    -0.358928423096E+03    0.55672E-04   -0.23173E-04   796   0.831E-02    0.130E+00
DAV:  11    -0.358928396216E+03    0.26881E-04   -0.15713E-04   800   0.691E-02    0.960E-01
DAV:  12    -0.358928383134E+03    0.13082E-04   -0.10209E-04   792   0.563E-02    0.712E-01
DAV:  13    -0.358928375887E+03    0.72472E-05   -0.63761E-05   784   0.457E-02    0.522E-01
DAV:  14    -0.358928371019E+03    0.48674E-05   -0.40759E-05   808   0.368E-02
   1 F= -.35892837E+03 E0= -.35892837E+03  d E =-.114396E-28
```

```
* Integrated atomic properties
# Integrable properties 1 to 4
# Id   cp   ncp   Name  Z   mult     Volume            Pop             Lap          electrons
  1    1    1      N    7   --   1.21750888E+02  9.14274111E+00 -3.68875503E-01  7.11454811E+00
  2    2    2      N    7   --   1.22628822E+02  9.20459883E+00 -5.59886822E-01  7.12413304E+00
  3    3    3      N    7   --   1.14523949E+02  9.13616629E+00  7.46166749E-02  7.08980697E+00
  4    4    4      N    7   --   1.15193784E+02  9.20386555E+00 -6.35544792E-01  7.08972051E+00
  5    5    5      N    7   --   1.24497987E+02  9.17534596E+00  7.84987993E-01  7.13129162E+00
  6    6    6      N    7   --   1.26998399E+02  9.17355384E+00 -4.03574686E+00  7.12904937E+00
  7    7    7      F    9   --   8.65053064E+01  9.73941516E+00 -1.91035229E+00  7.76306376E+00
  8    8    8      F    9   --   8.88306620E+01  9.90244072E+00 -9.76542621E-02  7.77881257E+00
  9    9    9      F    9   --   7.90327158E+01  9.79464839E+00 -7.70021368E-01  7.75980957E+00
  10   10   10     F    9   --   8.75292795E+01  9.73214372E+00 -9.18935461E-01  7.78573758E+00
  11   11   11     F    9   --   8.58892320E+01  9.77300220E+00 -3.52758137E-03  7.77563129E+00
  12   12   12     F    9   --   9.34667108E+01  9.84212552E+00  1.16313640E-01  7.78811954E+00
  13   13   13     F    9   --   9.18565035E+01  9.77403377E+00  6.91378358E-02  7.77108121E+00
  14   14   14     F    9   --   9.29729228E+01  9.78284047E+00  6.02677242E-02  7.77721694E+00
  15   15   15     F    9   --   8.87339951E+01  9.81769825E+00 -1.09468007E-02  7.84771105E+00
  16   16   16     F    9   --   8.46952483E+01  9.82345884E+00 -6.73667326E-02  7.84785307E+00
  17   17   17     F    9   --   7.12847325E+01  9.73836872E+00 -2.27260129E-02  7.76332955E+00
  18   18   18     F    9   --   8.68871958E+01  9.75890450E+00 -3.15669606E-01  7.77927577E+00
  19   19   19     F    9   --   1.02047555E+02  9.81029412E+00 -1.57010934E+00  7.79000957E+00
  20   20   20     F    9   --   1.00431013E+02  9.79799741E+00  2.75753201E-01  7.78433333E+00
  21   21   21     F    9   --   8.48045756E+01  9.89814084E+00  8.82051549E-02  7.77453996E+00
  22   22   22     F    9   --   9.01306533E+01  9.75577606E+00  2.45357453E-02  7.77964451E+00
  23   23   23     F    9   --   9.38819244E+01  9.74605188E+00  3.29914953E-02  7.78107087E+00
  24   24   24     F    9   --   8.97152781E+01  9.84202301E+00  5.33515650E-02  7.78231578E+00
  25   25   25     F    9   --   9.35603871E+01  9.73680383E+00 -1.03633302E+00  7.78202649E+00
  26   26   26     F    9   --   8.27932517E+01  9.76885486E+00  2.15625396E-01  7.79215571E+00
  27   27   27     F    9   --   1.00620482E+02  9.84455177E+00  4.09499280E-01  7.86900262E+00
  28   28   28     F    9   --   1.04306857E+02  9.83085965E+00  3.62606614E-01  7.86489459E+00
  29   29   29     F    9   --   8.65428024E+01  9.79133875E+00  2.68328290E+00  7.80538337E+00
  30   30   30     F    9   --   8.48190085E+01  9.79508015E+00  1.00412303E+00  7.80126840E+00
  31   31   31     Al   13  --   2.88317264E+01  1.05403388E+01  1.41672085E-01  6.11595472E-01
  32   32   32     Al   13  --   2.82758749E+01  1.07354606E+01  3.36900646E-01  6.08145840E-01
  33   33   33     Al   13  --   2.75392287E+01  1.04298671E+01  1.00703526E-02  6.05225502E-01
  34   34   34     Al   13  --   2.80411883E+01  1.06364406E+01  4.90795953E-01  6.11357130E-01
  35   35   35     Dy   66  --   9.58547899E+01  6.21845860E+01 -1.89257738E+00  6.90165520E+00
  36   36   36     Dy   66  --   1.02874730E+02  8.30785129E+01  3.23183590E+00  6.94777916E+00
  37   37   37     Dy   66  --   8.88158141E+01  5.97527582E+01  7.99784646E-01  6.65625235E+00
  38   38   38     Dy   66  --   8.50550154E+01  6.15697037E+01 -7.14340697E-01  6.69930757E+00
  39   39   39     Dy   66  --   8.44540991E+01  6.35537868E+01 -2.62869728E-01  6.68637041E+00
  40   40   40     Dy   66  --   8.78389546E+01  6.14961282E+01  8.69347777E-01  6.68034743E+00
  41   41   41     Dy   66  --   9.28903300E+01  6.15620719E+01  5.98851502E-01  6.88523379E+00
  42   42   42     Dy   66  --   9.13360856E+01  5.98988644E+01  8.03821171E-02  6.87028637E+00
  43   43   43     Dy   66  --   8.67891016E+01  6.02613394E+01  2.33573726E-01  6.76294499E+00
  44   44   44     Dy   66  --   8.57820044E+01  6.35334845E+01  2.15232685E+00  6.75018314E+00
  45    --   --    ??   --  --   9.05134342E-01  4.70469120E-04 -7.35553471E-03  4.75346595E-04
------------------------------------------------------------------------------------------------
  Sum                            3.89221620E+03  9.69366938E+02  1.10266197E-11  2.99999996E+02
```

The error bar is the root of the sum of the squares of the two changes in each element's mean. It covers the settings and the choice between these two functionals, and not the choice of how to divide space.

| Element | First run (e) | Lighter settings (e) | HSE06 (e) | ± |
| --- | --- | --- | --- | --- |
| Dy | +2.199 | +2.199 | +2.216 | 0.017 |
| Al | +2.410 | +2.405 | +2.391 | 0.015 |
| N | -2.121 | -2.117 | -2.113 | 0.005 |
| F | -0.788 | -0.788 | -0.794 | 0.006 |

Hirshfeld's rule divides space otherwise. It shares the density at each point among the atoms in proportion to their free, neutral densities, and usually gives smaller charges. Here it was applied to the smooth valence density of the first run.

```
* Integrated atomic properties
# Integrable properties 1 to 4
# Id   cp   ncp   Name  Z   mult     Volume            Pop             Lap          electrons
  1    1    1      N    7   --   5.82517005E+01  7.51509047E+00 -2.19814059E+00  5.45407667E+00
  2    2    2      N    7   --   5.84696772E+01  7.52251636E+00 -2.19925760E+00  5.45473821E+00
  3    3    3      N    7   --   5.61708314E+01  7.57675220E+00 -2.13690349E+00  5.44570112E+00
  4    4    4      N    7   --   5.61901977E+01  7.54965538E+00 -2.13243721E+00  5.44572685E+00
  5    5    5      N    7   --   5.86922846E+01  7.53841310E+00 -2.25171104E+00  5.44958063E+00
  6    6    6      N    7   --   5.93129735E+01  7.51669925E+00 -2.25254902E+00  5.45256039E+00
  7    7    7      F    9   --   5.79945133E+01  9.25227943E+00 -2.18858195E+00  7.23242389E+00
  8    8    8      F    9   --   5.69834674E+01  9.30967658E+00 -2.30769433E+00  7.22281878E+00
  9    9    9      F    9   --   5.48576252E+01  9.28448890E+00 -2.17923422E+00  7.23457024E+00
  10   10   10     F    9   --   5.79357259E+01  9.24615258E+00 -2.24217276E+00  7.23676147E+00
  11   11   11     F    9   --   5.66460947E+01  9.25441933E+00 -2.30006530E+00  7.22193240E+00
  12   12   12     F    9   --   5.82100631E+01  9.29023369E+00 -2.35510300E+00  7.21682690E+00
  13   13   13     F    9   --   5.90764235E+01  9.25529135E+00 -2.22230709E+00  7.23115909E+00
  14   14   14     F    9   --   5.99453870E+01  9.25999756E+00 -2.14913990E+00  7.25001816E+00
  15   15   15     F    9   --   5.62477202E+01  9.23452494E+00 -2.71113173E+00  7.15402243E+00
  16   16   16     F    9   --   5.45483467E+01  9.14283929E+00 -2.73559664E+00  7.14658140E+00
  17   17   17     F    9   --   5.09735445E+01  9.25288908E+00 -2.28538800E+00  7.22104403E+00
  18   18   18     F    9   --   5.67049423E+01  9.23423776E+00 -2.33124029E+00  7.21565728E+00
  19   19   19     F    9   --   6.23099597E+01  9.29402611E+00 -2.27678854E+00  7.23253959E+00
  20   20   20     F    9   --   6.15010758E+01  9.25325169E+00 -2.25195534E+00  7.23466905E+00
  21   21   21     F    9   --   5.63823576E+01  9.24148226E+00 -2.28300921E+00  7.22477374E+00
  22   22   22     F    9   --   5.81555259E+01  9.28041159E+00 -2.30763798E+00  7.22127372E+00
  23   23   23     F    9   --   5.99472752E+01  9.23655929E+00 -2.22838123E+00  7.23854945E+00
  24   24   24     F    9   --   5.85556180E+01  9.35313047E+00 -2.25457704E+00  7.23556098E+00
  25   25   25     F    9   --   5.95613281E+01  9.23473145E+00 -2.22462995E+00  7.23916906E+00
  26   26   26     F    9   --   5.43403040E+01  9.22504337E+00 -2.39286714E+00  7.21575148E+00
  27   27   27     F    9   --   5.96001523E+01  9.19289036E+00 -2.72436997E+00  7.15270487E+00
  28   28   28     F    9   --   6.19443398E+01  9.17777163E+00 -2.66429059E+00  7.16364589E+00
  29   29   29     F    9   --   5.58030668E+01  9.24910829E+00 -2.43286445E+00  7.21559031E+00
  30   30   30     F    9   --   5.53533576E+01  9.23642759E+00 -2.43101911E+00  7.21183724E+00
  31   31   31     Al   13  --   1.09287869E+02  1.31518524E+01  3.59418305E+00  2.70340999E+00
  32   32   32     Al   13  --   1.08097758E+02  1.25535125E+01  3.58051957E+00  2.71028403E+00
  33   33   33     Al   13  --   1.04180658E+02  1.25260474E+01  3.61523293E+00  2.72928350E+00
  34   34   34     Al   13  --   1.03941429E+02  1.25093336E+01  3.67304256E+00  2.73077764E+00
  35   35   35     Dy   66  --   1.68549279E+02  6.29905410E+01  4.11167209E+00  8.34946042E+00
  36   36   36     Dy   66  --   1.78585805E+02  6.33154295E+01  3.72182832E+00  8.33865518E+00
  37   37   37     Dy   66  --   1.81755137E+02  6.48755690E+01  6.61621468E+00  8.25111415E+00
  38   38   38     Dy   66  --   1.76466206E+02  6.53131881E+01  6.54764634E+00  8.30585794E+00
  39   39   39     Dy   66  --   1.64708005E+02  6.77512114E+01  6.72030346E+00  8.31945182E+00
  40   40   40     Dy   66  --   1.85739819E+02  6.24033344E+01  6.57802173E+00  8.28454417E+00
  41   41   41     Dy   66  --   1.75773061E+02  6.30006507E+01  4.54626127E+00  8.36870892E+00
  42   42   42     Dy   66  --   1.71571670E+02  6.33950551E+01  4.67021873E+00  8.37133971E+00
  43   43   43     Dy   66  --   1.70132319E+02  6.46866124E+01  5.75319439E+00  8.32943949E+00
  44   44   44     Dy   66  --   1.62761301E+02  6.28766420E+01  5.92270558E+00  8.33540684E+00
------------------------------------------------------------------------------------------------
  Sum                            3.89221620E+03  9.58559971E+02 -3.02176950E-10  2.99999999E+02
```

critic2 took 30.6 s, reading the grids included, with 16 threads (AMD EPYC).

| Element | Valence | Mean N | Hirshfeld charge (e) | Bader charge (e) |
| --- | --- | --- | --- | --- |
| Dy | 9 | 8.325 | +0.675 | +2.199 |
| Al | 3 | 2.718 | +0.282 | +2.410 |
| N | 5 | 5.450 | -0.450 | -2.121 |
| F | 7 | 7.215 | -0.215 | -0.788 |

The nominal charges are oxidation states that were assumed with the composition, and not calculated, so they need not be this structure's. Against them the mean Bader charges are Dy +2.20 for +3 (73%), Al +2.41 for +3 (80%), N -2.12 for -3 (71%) and F -0.79 for -1 (79%).

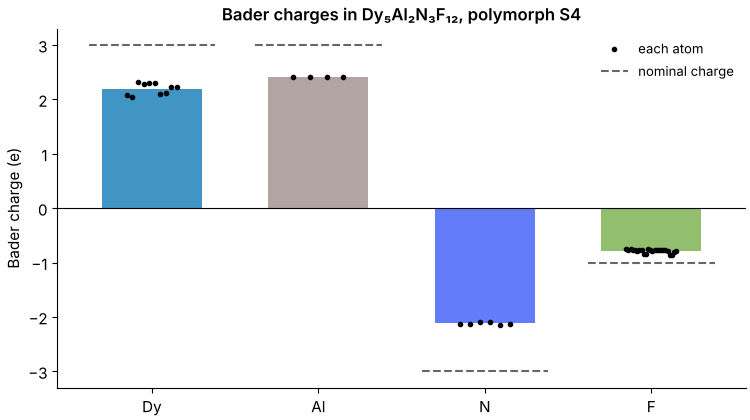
The Bader charge of each atom (dots) and each element's mean (bars), with the assumed nominal charges (dashed).

Neighbours are pairs with no third atom in the sphere that they span, and within 1.2 times either atom's nearest distance, with each distance scaled by the two covalent radii. A contact with under a fifth of the density of the densest one between the same elements is left out, as is one whose line dips twice. Along each pair's straight line the density of all electrons was interpolated, and its least value found. That lies close to the bond critical point of an unbent bond. It is low where closed shells touch, and higher where electrons are shared. Its place divides the distance into two radii.

| Pair | Distance (Å) | In the cell | Least density (e/Å³) | First radius (Å) | Second radius (Å) |
| --- | --- | --- | --- | --- | --- |
| Al3–N4 | 1.802 | 1 | 0.674 | 0.76 | 1.05 |
| Al3–N3 | 1.804 | 1 | 0.676 | 0.76 | 1.05 |
| Al4–N4 | 1.813 | 1 | 0.659 | 0.76 | 1.05 |
| Al4–N3 | 1.813 | 1 | 0.659 | 0.76 | 1.05 |
| Al4–N2 | 1.825 | 1 | 0.649 | 0.77 | 1.06 |
| Al3–N1 | 1.831 | 1 | 0.641 | 0.77 | 1.06 |
| Al2–N2 | 1.846 | 1 | 0.622 | 0.78 | 1.07 |
| Al2–N5 | 1.859 | 1 | 0.600 | 0.78 | 1.08 |
| Al1–N1 | 1.866 | 1 | 0.595 | 0.77 | 1.10 |
| Al1–N6 | 1.866 | 1 | 0.592 | 0.78 | 1.08 |
| Al1–N5 | 1.873 | 1 | 0.581 | 0.77 | 1.11 |
| Al2–N6 | 1.892 | 1 | 0.555 | 0.78 | 1.12 |
| Dy2–N4 | 2.207 | 1 | 0.621 | 1.17 | 1.04 |
| Dy7–N6 | 2.235 | 1 | 0.579 | 1.18 | 1.05 |
| Dy8–N5 | 2.254 | 1 | 0.556 | 1.19 | 1.06 |
| Dy2–N3 | 2.257 | 1 | 0.566 | 1.20 | 1.06 |
| Dy1–N3 | 2.263 | 1 | 0.545 | 1.20 | 1.06 |
| Dy7–N1 | 2.285 | 1 | 0.529 | 1.19 | 1.10 |
| Dy8–N2 | 2.289 | 1 | 0.525 | 1.19 | 1.10 |
| Dy1–N4 | 2.309 | 1 | 0.501 | 1.20 | 1.11 |
| Dy1–N5 | 2.352 | 1 | 0.453 | 1.22 | 1.13 |
| Dy2–N6 | 2.360 | 1 | 0.442 | 1.23 | 1.13 |
| Dy9–N1 | 2.365 | 1 | 0.453 | 1.23 | 1.14 |
| Dy10–N2 | 2.418 | 1 | 0.403 | 1.26 | 1.16 |
| Al2–F21 | 1.815 | 1 | 0.491 | 0.78 | 1.03 |
| Al1–F22 | 1.824 | 1 | 0.478 | 0.78 | 1.04 |
| Al4–F10 | 1.839 | 1 | 0.450 | 0.79 | 1.05 |
| Al3–F9 | 1.878 | 1 | 0.403 | 0.79 | 1.09 |
| Dy3–F1 | 2.125 | 1 | 0.590 | 1.15 | 0.98 |
| Dy5–F3 | 2.164 | 1 | 0.535 | 1.17 | 1.00 |
| Dy6–F3 | 2.171 | 1 | 0.524 | 1.17 | 1.00 |
| Dy6–F8 | 2.172 | 1 | 0.520 | 1.17 | 1.00 |
| Dy4–F7 | 2.182 | 1 | 0.518 | 1.18 | 1.00 |
| Dy6–F4 | 2.216 | 1 | 0.470 | 1.20 | 1.02 |
| Dy9–F8 | 2.219 | 1 | 0.458 | 1.20 | 1.02 |
| Dy5–F11 | 2.220 | 1 | 0.460 | 1.20 | 1.02 |
| Dy3–F11 | 2.233 | 1 | 0.442 | 1.21 | 1.03 |
| Dy10–F24 | 2.233 | 1 | 0.452 | 1.21 | 1.03 |
| Dy10–F1 | 2.234 | 1 | 0.438 | 1.21 | 1.03 |
| Dy4–F17 | 2.235 | 1 | 0.450 | 1.21 | 1.03 |
| Dy4–F6 | 2.236 | 1 | 0.441 | 1.21 | 1.03 |
| Dy9–F5 | 2.237 | 1 | 0.443 | 1.21 | 1.03 |
| Dy3–F18 | 2.240 | 1 | 0.440 | 1.21 | 1.03 |
| Dy8–F24 | 2.243 | 1 | 0.434 | 1.21 | 1.03 |
| Dy6–F13 | 2.248 | 1 | 0.429 | 1.21 | 1.03 |
| Dy4–F20 | 2.252 | 1 | 0.427 | 1.22 | 1.04 |
| Dy4–F2 | 2.252 | 1 | 0.420 | 1.22 | 1.04 |
| Dy5–F12 | 2.254 | 1 | 0.419 | 1.22 | 1.04 |
| Dy5–F4 | 2.255 | 1 | 0.424 | 1.20 | 1.06 |
| Dy9–F23 | 2.259 | 1 | 0.425 | 1.22 | 1.04 |
| Dy4–F15 | 2.260 | 1 | 0.423 | 1.22 | 1.04 |
| Dy6–F14 | 2.270 | 1 | 0.406 | 1.23 | 1.04 |
| Dy5–F16 | 2.278 | 1 | 0.401 | 1.21 | 1.07 |
| Dy10–F11 | 2.287 | 1 | 0.385 | 1.23 | 1.05 |
| Dy10–F16 | 2.292 | 1 | 0.384 | 1.21 | 1.08 |
| Dy10–F12 | 2.295 | 1 | 0.373 | 1.24 | 1.06 |
| Dy7–F23 | 2.296 | 1 | 0.377 | 1.22 | 1.08 |
| Dy5–F2 | 2.297 | 1 | 0.373 | 1.24 | 1.06 |
| Dy8–F18 | 2.299 | 1 | 0.373 | 1.24 | 1.06 |
| Dy9–F9 | 2.303 | 1 | 0.372 | 1.22 | 1.08 |
| Dy7–F5 | 2.306 | 1 | 0.369 | 1.25 | 1.06 |
| Dy1–F19 | 2.307 | 1 | 0.370 | 1.25 | 1.06 |
| Dy5–F17 | 2.307 | 1 | 0.372 | 1.22 | 1.08 |
| Dy3–F2 | 2.310 | 1 | 0.364 | 1.22 | 1.09 |
| Dy9–F6 | 2.310 | 1 | 0.357 | 1.25 | 1.06 |
| Dy4–F5 | 2.311 | 1 | 0.367 | 1.22 | 1.09 |
| Dy6–F15 | 2.319 | 1 | 0.355 | 1.23 | 1.09 |
| Dy10–F10 | 2.320 | 1 | 0.355 | 1.23 | 1.09 |
| Dy6–F7 | 2.323 | 1 | 0.357 | 1.23 | 1.09 |
| Dy8–F12 | 2.325 | 1 | 0.359 | 1.26 | 1.07 |
| Dy3–F15 | 2.342 | 1 | 0.331 | 1.24 | 1.10 |
| Dy3–F19 | 2.344 | 1 | 0.339 | 1.24 | 1.10 |
| Dy8–F16 | 2.354 | 1 | 0.327 | 1.25 | 1.11 |
| Dy5–F20 | 2.355 | 1 | 0.322 | 1.25 | 1.11 |
| Dy7–F22 | 2.362 | 1 | 0.322 | 1.25 | 1.11 |
| Dy7–F14 | 2.363 | 1 | 0.315 | 1.25 | 1.11 |
| Dy10–F19 | 2.363 | 1 | 0.319 | 1.25 | 1.11 |
| Dy7–F6 | 2.371 | 1 | 0.321 | 1.28 | 1.09 |
| Dy9–F20 | 2.394 | 1 | 0.291 | 1.27 | 1.13 |
| Dy4–F14 | 2.405 | 1 | 0.293 | 1.27 | 1.13 |
| Dy9–F13 | 2.408 | 1 | 0.283 | 1.28 | 1.13 |
| Dy8–F21 | 2.428 | 1 | 0.268 | 1.29 | 1.14 |
| Dy2–F9 | 2.432 | 1 | 0.259 | 1.29 | 1.14 |
| Dy2–F13 | 2.441 | 1 | 0.259 | 1.29 | 1.15 |
| Dy3–F7 | 2.472 | 1 | 0.238 | 1.31 | 1.16 |
| Dy1–F10 | 2.486 | 1 | 0.223 | 1.32 | 1.17 |
| Dy1–F18 | 2.528 | 1 | 0.213 | 1.34 | 1.19 |
| Dy3–F17 | 2.535 | 1 | 0.203 | 1.34 | 1.19 |
| Dy1–F21 | 2.623 | 1 | 0.161 | 1.39 | 1.23 |
| Dy2–F23 | 2.628 | 1 | 0.164 | 1.39 | 1.24 |

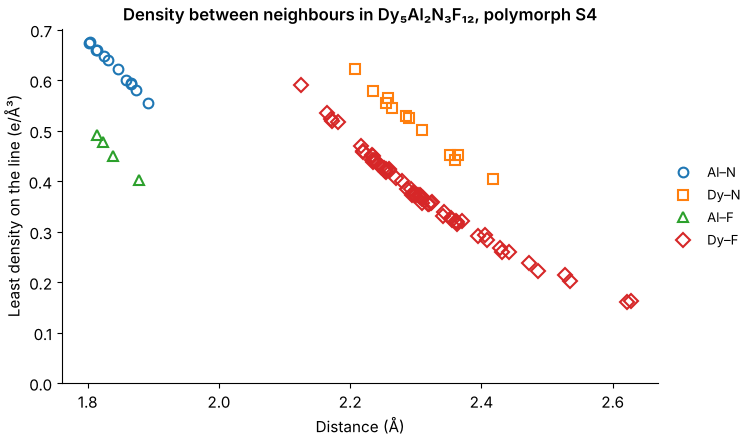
The least electron density on the straight line between each pair of neighbours, against their distance.

This is the density in e/Å³ along the densest contact of each pair of elements, against the share of the way from the first atom to the second.

| Share | Al–N, 1.80 Å | Dy–N, 2.21 Å | Al–F, 1.81 Å | Dy–F, 2.13 Å |
| --- | --- | --- | --- | --- |
| 0.15 | 25.4 | 61.1 | 24.8 | 70 |
| 0.20 | 10.5 | 17.8 | 10.2 | 21.1 |
| 0.25 | 4.14 | 7.36 | 3.98 | 8.45 |
| 0.30 | 1.74 | 3.97 | 1.61 | 4.54 |
| 0.35 | 0.914 | 2.25 | 0.765 | 2.61 |
| 0.40 | 0.69 | 1.31 | 0.515 | 1.5 |
| 0.45 | 0.701 | 0.833 | 0.506 | 0.909 |
| 0.50 | 0.824 | 0.645 | 0.623 | 0.642 |
| 0.55 | 1.03 | 0.633 | 0.858 | 0.595 |
| 0.60 | 1.33 | 0.752 | 1.26 | 0.731 |
| 0.65 | 1.72 | 1.01 | 1.92 | 1.09 |
| 0.70 | 2.22 | 1.43 | 2.97 | 1.8 |
| 0.75 | 2.84 | 2.03 | 4.66 | 3.08 |
| 0.80 | 3.55 | 2.84 | 7.21 | 5.31 |
| 0.85 | 5.06 | 3.84 | 10.6 | 8.75 |

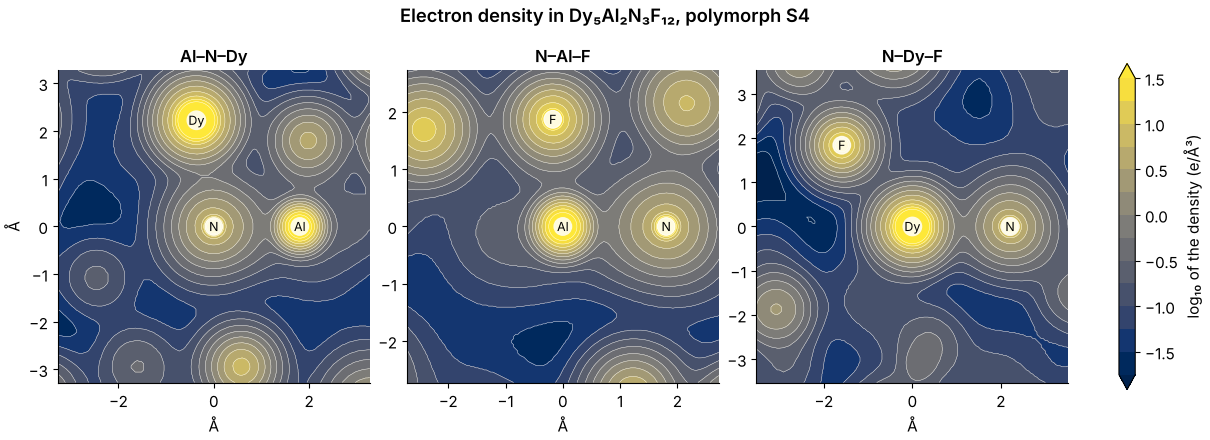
The density of all electrons in planes through Al–N–Dy, N–Al–F and N–Dy–F, with contours a quarter of a decade apart. Atoms within 0.35 Å of a plane are labelled.

The electron localisation function, ELF, is near 1 where electrons pair, 0.5 in a uniform gas, and near 0 between closed shells. It was found from the smooth valence orbitals on a grid of 36×48×84 points, so it is only qualitative near a nucleus, and means nothing inside the cores. These are its values along the same lines.

| Share | Al–N | Dy–N | Al–F | Dy–F |
| --- | --- | --- | --- | --- |
| 0.25 | 0.25 | 0.16 | 0.07 | 0.17 |
| 0.30 | 0.46 | 0.24 | 0.19 | 0.27 |
| 0.35 | 0.64 | 0.27 | 0.35 | 0.29 |
| 0.40 | 0.75 | 0.26 | 0.52 | 0.25 |
| 0.45 | 0.81 | 0.27 | 0.63 | 0.19 |
| 0.50 | 0.85 | 0.33 | 0.71 | 0.17 |
| 0.55 | 0.87 | 0.47 | 0.77 | 0.25 |
| 0.60 | 0.87 | 0.65 | 0.81 | 0.46 |
| 0.65 | 0.86 | 0.79 | 0.84 | 0.68 |
| 0.70 | 0.83 | 0.84 | 0.84 | 0.80 |
| 0.75 | 0.76 | 0.83 | 0.81 | 0.83 |

| Pair | Mean ELF where the density is least |
| --- | --- |
| Al–N | 0.79 |
| Dy–N | 0.34 |
| Al–F | 0.56 |
| Dy–F | 0.14 |

Only the outer shell of Al counts in this ELF, which raises it beside that element even where a bond is ionic. A high value there doesn't show covalent bonding.

Its maxima above 0.6 that lie over 0.45 Å from every nucleus mark bonding pairs, lone pairs, or the closed outer shell of an anion or a cation. One this close to a heavy atom can lie inside its core. In a void with almost no density the function is unreliable. Those over 0.5 Å beyond the nearest atom's covalent radius aren't listed. This is the highest beside each site.

| Nearest site | ELF | Fractional position | Distance (Å) | Next nearest | Its distance (Å) |
| --- | --- | --- | --- | --- | --- |
| N3 | 0.88 | 0.389 0.188 0.060 | 0.69 | Al4 | 1.16 |
| N4 | 0.88 | 0.889 0.208 0.976 | 0.71 | Al3 | 1.14 |
| N2 | 0.88 | 0.417 0.542 0.107 | 0.70 | Al2 | 1.16 |
| N1 | 0.88 | 0.917 0.583 0.917 | 0.70 | Al1 | 1.19 |
| N5 | 0.87 | 0.944 0.729 0.024 | 0.75 | Al1 | 1.13 |
| N6 | 0.87 | 0.639 0.750 0.952 | 0.73 | Al1 | 1.14 |
| F10 | 0.85 | 0.611 0.062 0.202 | 0.56 | Al4 | 2.19 |
| F16 | 0.85 | 0.139 0.604 0.310 | 0.57 | F18 | 2.28 |
| F21 | 0.85 | 0.472 0.875 0.143 | 0.57 | Al2 | 2.18 |
| F22 | 0.85 | 0.972 0.938 0.869 | 0.54 | Al1 | 2.22 |
| F17 | 0.85 | 0.583 0.688 0.417 | 0.55 | F12 | 2.27 |
| F9 | 0.85 | 0.083 0.146 0.833 | 0.56 | Al3 | 2.26 |
| F5 | 0.85 | 0.667 0.729 0.726 | 0.53 | F14 | 2.29 |
| F7 | 0.85 | 0.750 0.917 0.595 | 0.53 | F3 | 2.32 |
| F14 | 0.85 | 0.222 0.958 0.690 | 0.58 | Dy6 | 2.21 |
| F3 | 0.85 | 0.806 0.146 0.512 | 0.57 | F7 | 2.03 |
| F19 | 0.85 | 0.222 0.958 0.274 | 0.55 | Dy1 | 2.28 |
| F13 | 0.85 | 0.722 0.125 0.738 | 0.56 | Dy6 | 2.41 |
| F4 | 0.85 | 0.361 0.417 0.464 | 0.57 | F12 | 2.26 |
| F12 | 0.85 | 0.556 0.500 0.345 | 0.56 | Dy10 | 2.34 |
| F23 | 0.84 | 0.444 0.354 0.845 | 0.55 | F9 | 2.19 |
| F18 | 0.84 | 0.750 0.854 0.274 | 0.52 | F10 | 2.32 |
| F24 | 0.84 | 0.972 0.292 0.167 | 0.53 | F10 | 2.32 |
| F1 | 0.84 | 0.472 0.062 0.393 | 0.58 | F15 | 2.22 |
| F11 | 0.84 | 0.056 0.250 0.345 | 0.54 | Dy10 | 1.86 |
| F20 | 0.84 | 0.694 0.438 0.571 | 0.54 | Dy5 | 1.92 |
| F15 | 0.84 | 0.278 0.021 0.488 | 0.56 | F1 | 2.12 |
| F8 | 0.84 | 0.056 0.229 0.667 | 0.53 | Dy9 | 2.23 |
| F2 | 0.84 | 0.194 0.688 0.476 | 0.54 | Dy4 | 1.95 |
| F6 | 0.84 | 0.111 0.667 0.690 | 0.55 | Dy7 | 2.25 |
| Dy2 | 0.65 | 0.417 0.042 0.881 | 0.82 | F9 | 1.93 |

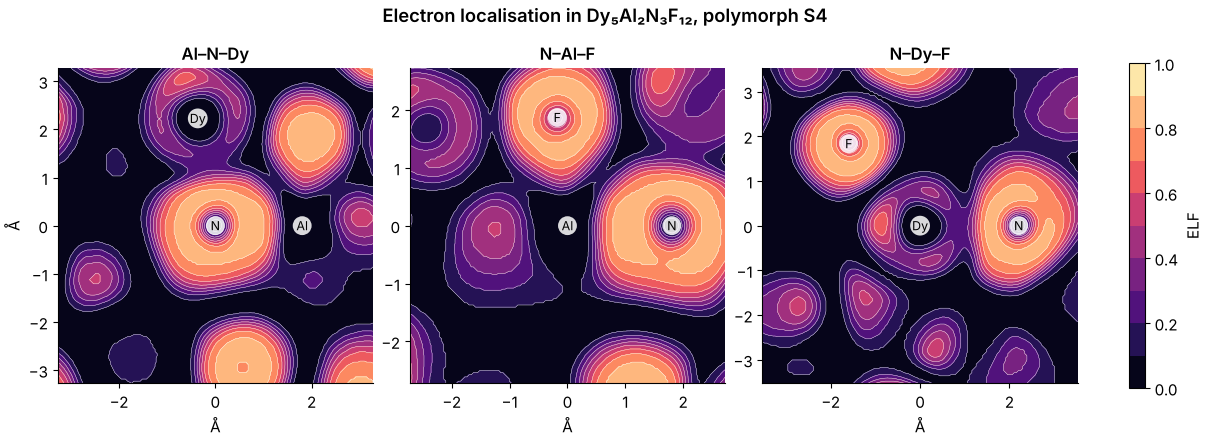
The electron localisation function of the valence electrons in planes through Al–N–Dy, N–Al–F and N–Dy–F. Atoms within 0.35 Å of a plane are labelled, and values inside their cores mean nothing. Any specks or ragged edges where the density is low are numerical noise.

VASP averages an electron's electrostatic energy in the smooth density over a small sphere round each nucleus. Between atoms of one element, a lower energy tends to bind the core electrons more tightly. It isn't a core level, which also feels exchange and correlation, and the true shape of the atom's own shells inside its sphere. So calculated core levels can split by more or less. These are VASP's values in eV, with the atoms in order of atomic number.

```
 average (electrostatic) potential at core
       1-120.4465       2-120.2400       3-120.0654       4-120.1128       5-120.4136
       6-120.5632       7-119.2839       8-120.3066       9-119.4261      10-119.4251
      11-119.7101      12-120.0632      13-119.7138      14-119.2134      15-119.7277
      16-119.5601      17-119.7120      18-119.7362      19-119.7028      20-119.5770
      21-119.9169      22-119.5394      23-119.6169      24-119.1952      25-119.1013
      26-120.3114      27-119.1585      28-119.2314      29-119.0927      30-118.8336
      31 -77.7843      32 -77.6732      33 -77.4206      34 -77.3308      35 -37.6946
      36 -37.8045      37 -39.3102      38 -39.2547      39 -39.0732      40 -39.0747
      41 -37.9921      42 -37.7790      43 -38.6955      44 -38.4633
```

| Site | Energy at the core (eV) | Below the element's mean (eV) | Madelung potential of the Bader charges (V) | Of the nominal charges (V) |
| --- | --- | --- | --- | --- |
| Dy1 | -37.695 | -0.82 | -21.42 | -31.77 |
| Dy2 | -37.804 | -0.71 | -20.59 | -30.91 |
| Dy3 | -39.310 | +0.80 | -22.24 | -27.55 |
| Dy4 | -39.255 | +0.74 | -21.02 | -25.79 |
| Dy5 | -39.073 | +0.56 | -21.71 | -26.83 |
| Dy6 | -39.075 | +0.56 | -21.84 | -26.82 |
| Dy7 | -37.992 | -0.52 | -20.16 | -28.73 |
| Dy8 | -37.779 | -0.74 | -20.79 | -29.87 |
| Dy9 | -38.696 | +0.18 | -20.95 | -27.39 |
| Dy10 | -38.463 | -0.05 | -21.59 | -28.74 |
| Al1 | -77.784 | +0.23 | -27.77 | -38.47 |
| Al2 | -77.673 | +0.12 | -27.96 | -38.85 |
| Al3 | -77.421 | -0.13 | -28.19 | -39.52 |
| Al4 | -77.331 | -0.22 | -28.42 | -39.97 |
| N1 | -120.447 | +0.14 | +26.76 | +34.29 |
| N2 | -120.240 | -0.07 | +26.55 | +33.53 |
| N3 | -120.065 | -0.24 | +25.53 | +32.63 |
| N4 | -120.113 | -0.19 | +25.67 | +32.87 |
| N5 | -120.414 | +0.11 | +25.88 | +32.85 |
| N6 | -120.563 | +0.26 | +25.92 | +33.27 |
| F1 | -119.284 | -0.26 | +7.43 | +10.98 |
| F2 | -120.307 | +0.76 | +9.25 | +13.62 |
| F3 | -119.426 | -0.12 | +7.87 | +11.96 |
| F4 | -119.425 | -0.12 | +8.00 | +11.94 |
| F5 | -119.710 | +0.16 | +9.02 | +13.19 |
| F6 | -120.063 | +0.52 | +9.26 | +13.64 |
| F7 | -119.714 | +0.17 | +8.32 | +12.48 |
| F8 | -119.213 | -0.33 | +7.77 | +11.91 |
| F9 | -119.728 | +0.18 | +9.90 | +11.77 |
| F10 | -119.560 | +0.01 | +9.57 | +10.75 |
| F11 | -119.712 | +0.16 | +8.56 | +12.42 |
| F12 | -119.736 | +0.19 | +8.41 | +12.02 |
| F13 | -119.703 | +0.15 | +8.29 | +12.26 |
| F14 | -119.577 | +0.03 | +8.20 | +12.35 |
| F15 | -119.917 | +0.37 | +8.52 | +12.62 |
| F16 | -119.539 | -0.01 | +8.33 | +11.79 |
| F17 | -119.617 | +0.07 | +8.23 | +12.21 |
| F18 | -119.195 | -0.35 | +7.31 | +10.48 |
| F19 | -119.101 | -0.45 | +7.31 | +10.29 |
| F20 | -120.311 | +0.76 | +9.67 | +14.28 |
| F21 | -119.159 | -0.39 | +9.15 | +9.69 |
| F22 | -119.231 | -0.32 | +9.39 | +10.57 |
| F23 | -119.093 | -0.46 | +9.45 | +11.72 |
| F24 | -118.834 | -0.71 | +9.01 | +10.45 |

The Madelung potentials are Ewald sums over point charges at the other nuclei. A higher one binds electrons more tightly, but it leaves out the atom's own charge and the shapes of its neighbours, so it need not follow small shifts. Their energy, E = ½ Σ qV, is -14.00 eV per atom with the Bader charges and -25.08 with the nominal ones.

## Thermal expansion and heat capacity of polymorph S4

The phonons here are calculated in the learned interatomic potential that was used for the structure search.

A harmonic crystal doesn't expand. A real one does because its frequencies change with strain, so that straining it can lower the phonons' free energy at the cost of some elastic energy. Two routes are taken. The first expands to first order about the static structure, which gives every direction. The second finds the least of the free energy over several volumes, which also gives the bulk modulus against temperature, but it keeps the static shape of the cell at each volume. Neither includes the change of frequency that the phonons' own amplitudes bring.

### Polymorph S4

The structure (P1, 44 atoms) was taken from DFT and relaxed again in the learned potential, since phonons need a structure at rest in the forces that are used. Its volume went from 13.108 to 13.374 Å³ per atom, a change of 2.0%, and the furthest that an atom moved within the cell was 0.112 Å. The conventional cell is then a = 5.468, b = 7.814 and c = 13.993 Å, with α = 81.3°, β = 88.9° and γ = 84.7°.

The force constants come from moving each of the 44 atoms of the primitive cell by ±0.02 Å along three axes, in a supercell of 3300 atoms whose shortest repeat is 37.8 Å. On a mesh of 12×8×4 wave vectors, which avoids Γ, the frequencies reach 28.08 THz and average 9.07 THz. The lowest is 0.27 THz, so none is imaginary.

The mesh's modes are spread as follows, per atom of the crystal. Each mode is divided among the elements by their shares of its kinetic energy.

| Frequency (THz) | All | N | F | Al | Dy |
| --- | --- | --- | --- | --- | --- |
| 0.00 to 0.94 | 0.0150 | 0.0003 | 0.0051 | 0.0004 | 0.0091 |
| 0.94 to 1.87 | 0.0941 | 0.0017 | 0.0277 | 0.0021 | 0.0627 |
| 1.87 to 2.81 | 0.1933 | 0.0033 | 0.0376 | 0.0042 | 0.1483 |
| 2.81 to 3.74 | 0.2169 | 0.0030 | 0.0544 | 0.0042 | 0.1552 |
| 3.74 to 4.68 | 0.2009 | 0.0027 | 0.0858 | 0.0038 | 0.1085 |
| 4.68 to 5.62 | 0.2423 | 0.0044 | 0.1482 | 0.0082 | 0.0815 |
| 5.62 to 6.55 | 0.2062 | 0.0047 | 0.1551 | 0.0099 | 0.0365 |
| 6.55 to 7.49 | 0.2010 | 0.0055 | 0.1621 | 0.0116 | 0.0217 |
| 7.49 to 8.43 | 0.2011 | 0.0145 | 0.1518 | 0.0183 | 0.0166 |
| 8.43 to 9.36 | 0.2113 | 0.0172 | 0.1609 | 0.0199 | 0.0133 |
| 9.36 to 10.30 | 0.1773 | 0.0144 | 0.1330 | 0.0207 | 0.0092 |
| 10.30 to 11.23 | 0.1813 | 0.0128 | 0.1457 | 0.0168 | 0.0060 |
| 11.23 to 12.17 | 0.1451 | 0.0144 | 0.1094 | 0.0171 | 0.0042 |
| 12.17 to 13.11 | 0.0885 | 0.0212 | 0.0573 | 0.0079 | 0.0021 |
| 13.11 to 14.04 | 0.1080 | 0.0150 | 0.0793 | 0.0114 | 0.0022 |
| 14.04 to 14.98 | 0.1011 | 0.0303 | 0.0549 | 0.0139 | 0.0020 |
| 14.98 to 15.92 | 0.0856 | 0.0145 | 0.0506 | 0.0194 | 0.0011 |
| 15.92 to 16.85 | 0.0464 | 0.0219 | 0.0112 | 0.0129 | 0.0004 |
| 16.85 to 17.79 | 0.0346 | 0.0235 | 0.0015 | 0.0094 | 0.0002 |
| 17.79 to 18.72 | 0.0355 | 0.0273 | 0.0013 | 0.0067 | 0.0002 |
| 18.72 to 19.66 | 0.0285 | 0.0202 | 0.0010 | 0.0072 | 0.0002 |
| 19.66 to 20.60 | 0.0334 | 0.0204 | 0.0009 | 0.0119 | 0.0001 |
| 20.60 to 21.53 | 0.0285 | 0.0186 | 0.0006 | 0.0092 | 0.0001 |
| 21.53 to 22.47 | 0.0331 | 0.0244 | 0.0003 | 0.0083 | 0.0001 |
| 24.34 to 25.28 | 0.0322 | 0.0261 | 0.0003 | 0.0058 | 0.0000 |
| 25.28 to 26.21 | 0.0195 | 0.0150 | 0.0002 | 0.0043 | 0.0000 |
| 26.21 to 27.15 | 0.0165 | 0.0128 | 0.0001 | 0.0035 | 0.0000 |
| 27.15 to 28.09 | 0.0227 | 0.0190 | 0.0001 | 0.0037 | 0.0000 |

#### Heat capacity and entropy

With x = hν/kT, a mode adds k·x²eˣ/(eˣ − 1)² to the heat capacity, k[x/(eˣ − 1) − ln(1 − e⁻ˣ)] to the entropy, and hν/2 + kT ln(1 − e⁻ˣ) to the free energy. These are averaged over the mesh, and given per atom. The mean square frequency is 114.39 THz², which corresponds to a Debye temperature of (h/k)·√(5⟨ν²⟩/3) = 663 K.

| T (K) | Free energy (meV) | Energy (meV) | Entropy (k) | Cv (k) | Cv (J/(g K)) |
| --- | --- | --- | --- | --- | --- |
| 0 | 56.29 | 56.29 | 0.0000 | 0.0000 | 0.0000 |
| 30 | 56.23 | 56.44 | 0.0827 | 0.1919 | 0.0309 |
| 40 | 56.13 | 56.66 | 0.1560 | 0.3261 | 0.0525 |
| 50 | 55.95 | 57.01 | 0.2441 | 0.4701 | 0.0757 |
| 75 | 55.16 | 58.41 | 0.5039 | 0.8343 | 0.1343 |
| 100 | 53.76 | 60.58 | 0.7909 | 1.1695 | 0.1882 |
| 125 | 51.74 | 63.42 | 1.0837 | 1.4574 | 0.2346 |
| 150 | 49.10 | 66.82 | 1.3712 | 1.6965 | 0.2731 |
| 200 | 42.01 | 74.95 | 1.9115 | 2.0529 | 0.3304 |
| 250 | 32.71 | 84.35 | 2.3971 | 2.2926 | 0.3690 |
| 300 | 21.43 | 94.60 | 2.8306 | 2.4572 | 0.3955 |
| 350 | 8.38 | 105.45 | 3.2186 | 2.5733 | 0.4142 |
| 400 | −6.25 | 116.73 | 3.5680 | 2.6574 | 0.4277 |
| 450 | −22.32 | 128.32 | 3.8847 | 2.7198 | 0.4378 |
| 500 | −39.69 | 140.15 | 4.1739 | 2.7670 | 0.4454 |
| 600 | −77.92 | 164.30 | 4.6846 | 2.8324 | 0.4559 |
| 700 | −120.23 | 188.90 | 5.1246 | 2.8741 | 0.4626 |
| 800 | −166.08 | 213.79 | 5.5103 | 2.9022 | 0.4671 |
| 900 | −215.07 | 238.89 | 5.8533 | 2.9219 | 0.4703 |
| 1000 | −266.86 | 264.13 | 6.1620 | 2.9363 | 0.4726 |

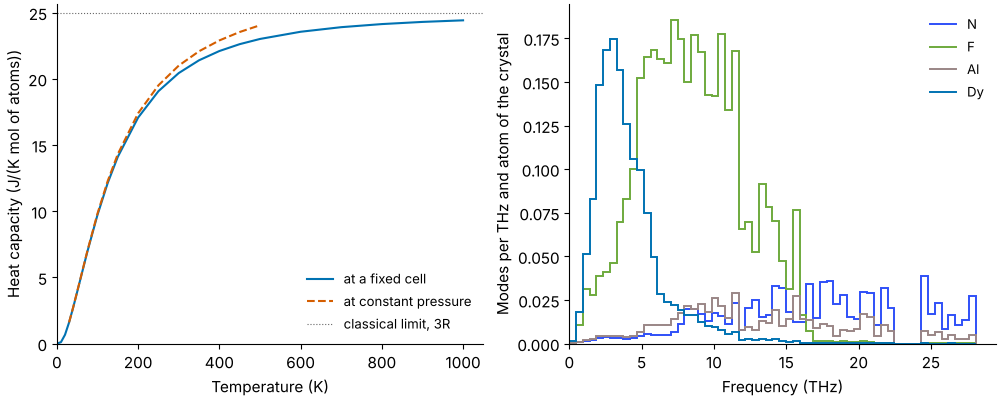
The lattice's heat capacity in S4 (left), and the density of the phonons from which it comes, divided among the elements by their shares of each mode's kinetic energy (right). The curve at constant pressure ends before the strain from warming passes 1.7% in the mean or 3% in one direction.

#### Stiffness

The cell was strained by ±0.6% in each of the six Voigt directions, with shears as engineering strains, and its atoms were relaxed each time. x, y and z are the Cartesian axes in which the conventional cell's unit vectors are a = (1.000, 0.000, 0.000), b = (0.092, 0.996, 0.000), c = (0.020, 0.150, 0.988). Stresses are in GPa, and positive in tension.

| Strain | xx | yy | zz | yz | xz | xy | Energy (meV/atom) | Largest shift (Å) |
| --- | --- | --- | --- | --- | --- | --- | --- | --- |
| +xx | 0.953 | 0.370 | 0.348 | 0.012 | −0.023 | 0.057 | 0.244 | 0.049 |
| −xx | −0.961 | −0.365 | −0.333 | −0.014 | 0.026 | −0.058 | 0.244 | 0.060 |
| +yy | 0.368 | 0.768 | 0.312 | −0.063 | −0.007 | 0.060 | 0.197 | 0.038 |
| −yy | −0.361 | −0.745 | −0.248 | 0.051 | 0.006 | −0.084 | 0.187 | 0.076 |
| +zz | 0.342 | 0.321 | 0.586 | 0.035 | −0.053 | 0.099 | 0.152 | 0.122 |
| −zz | −0.344 | −0.219 | −0.416 | −0.035 | 0.037 | −0.119 | 0.110 | 0.201 |
| +yz | 0.013 | −0.053 | 0.048 | 0.195 | 0.019 | 0.000 | 0.048 | 0.052 |
| −yz | −0.015 | 0.063 | −0.030 | −0.194 | −0.018 | −0.003 | 0.054 | 0.044 |
| +xz | −0.027 | −0.009 | −0.054 | 0.018 | 0.291 | −0.008 | 0.077 | 0.017 |
| −xz | 0.021 | 0.004 | 0.048 | −0.017 | −0.290 | 0.010 | 0.077 | 0.015 |
| +xy | 0.054 | 0.070 | 0.105 | 0.004 | −0.010 | 0.191 | 0.050 | 0.058 |
| −xy | −0.066 | −0.071 | −0.109 | 0.003 | 0.006 | −0.167 | 0.049 | 0.066 |

Each column of the stiffness is the difference between two such stresses over 0.012. So C₁₁ = (0.953 − (−0.961))/0.012 = 159.5 GPa. Making the matrix symmetric and giving it the relaxed structure's symmetry changes no entry by more than 0.9 GPa.

| C (GPa) | xx | yy | zz | yz | xz | xy |
| --- | --- | --- | --- | --- | --- | --- |
| xx | 159.5 | 61.0 | 56.9 | 2.2 | −4.0 | 9.8 |
| yy | 61.0 | 126.0 | 45.8 | −9.6 | −1.1 | 11.8 |
| zz | 56.9 | 45.8 | 83.5 | 6.2 | −8.0 | 18.0 |
| yz | 2.2 | −9.6 | 6.2 | 32.5 | 3.0 | 0.1 |
| xz | −4.0 | −1.1 | −8.0 | 3.0 | 48.4 | −1.4 |
| xy | 9.8 | 11.8 | 18.0 | 0.1 | −1.4 | 29.8 |

Its least eigenvalue is 22.8 GPa, so it resists every strain. Its inverse is the compliance S, and one over the sum of S's upper left nine entries is the static bulk modulus under even pressure, 61.2 GPa.

#### Grüneisen parameters

The force constants were calculated again in each of the twelve strained cells. A mode with eigenvector e and angular frequency ω then has γᵢ = −⟨e|∂D/∂εᵢ|e⟩/(2ω²) = −∂ln ω/∂εᵢ, where D is the dynamical matrix, and its volume parameter is the mean of γ along x, y and z. The optical modes at Γ are these. Modes within 0.005 THz share their mean. No separate long-range electric term is added to the phonons, so the splitting of longitudinal from transverse optical modes is missing at Γ and rough near it.

| Mode | THz | Mostly | γ xx | γ yy | γ zz | γ volume |
| --- | --- | --- | --- | --- | --- | --- |
| 4 | 0.80 | F 64% | 17.41 | −22.86 | 39.30 | 11.28 |
| 5 | 1.56 | Dy 77% | 1.65 | 1.59 | −0.01 | 1.08 |
| 6 | 1.61 | Dy 72% | 0.82 | 1.05 | 1.13 | 1.00 |
| 7 | 1.88 | Dy 69% | 1.97 | 0.52 | 2.44 | 1.64 |
| 8 | 2.04 | Dy 66% | 1.61 | 0.96 | 1.89 | 1.49 |
| 9 | 2.15 | Dy 65% | 1.75 | −0.49 | 1.81 | 1.02 |
| 10 | 2.23 | Dy 71% | 0.21 | −1.29 | −0.30 | −0.46 |
| 11 | 2.48 | Dy 65% | 1.88 | −0.36 | 3.55 | 1.69 |
| 12 | 2.59 | Dy 83% | 1.59 | 0.74 | 0.90 | 1.08 |
| 13 | 2.61 | Dy 74% | 0.84 | −0.33 | −1.13 | −0.21 |
| 14 | 2.81 | Dy 85% | 1.66 | 1.05 | 1.68 | 1.47 |
| 15 | 2.87 | Dy 78% | 1.51 | −0.30 | 0.21 | 0.48 |
| 16 | 3.01 | Dy 72% | 0.73 | 0.23 | 1.08 | 0.68 |
| 17 | 3.15 | Dy 72% | 1.66 | 1.38 | 3.06 | 2.03 |
| 18 | 3.20 | Dy 68% | 0.93 | 0.38 | 1.56 | 0.96 |
| 19 | 3.23 | Dy 81% | 0.92 | 0.42 | 1.26 | 0.87 |
| 20 | 3.35 | Dy 72% | −0.28 | −0.48 | −1.41 | −0.72 |
| 21 | 3.54 | Dy 54% | 2.09 | 0.97 | 2.67 | 1.91 |
| 22 | 3.63 | Dy 64% | −0.01 | −0.28 | −1.19 | −0.50 |
| 23 | 3.73 | Dy 72% | 0.68 | 1.24 | 0.16 | 0.70 |
| 24 | 3.78 | Dy 73% | 0.84 | 0.41 | 0.35 | 0.53 |
| 25 | 3.96 | Dy 56% | 0.98 | 0.21 | 1.02 | 0.74 |
| 26 | 4.06 | Dy 72% | 1.27 | 1.50 | 1.67 | 1.48 |
| 27 | 4.16 | Dy 67% | 1.43 | 0.91 | 2.04 | 1.46 |
| 28 | 4.26 | F 69% | 0.39 | 0.03 | 1.00 | 0.47 |
| 29 | 4.34 | Dy 61% | 0.93 | 0.56 | 0.19 | 0.56 |
| 30 | 4.42 | F 53% | 2.15 | 1.88 | 4.13 | 2.72 |
| 31 | 4.65 | F 61% | 1.63 | 0.47 | 0.58 | 0.89 |
| 32 | 4.69 | F 46% | 1.55 | −0.33 | 0.45 | 0.55 |
| 33 | 4.72 | F 49% | 1.25 | 0.80 | 1.73 | 1.26 |
| 34 | 4.79 | F 76% | 1.49 | 0.59 | 1.83 | 1.30 |
| 35 | 4.91 | Dy 52% | 1.47 | 1.14 | 2.07 | 1.56 |
| 36 | 4.98 | Dy 50% | 0.76 | 0.84 | 1.53 | 1.04 |
| 37 | 5.05 | Dy 52% | 1.72 | 0.70 | 2.29 | 1.57 |
| 38 | 5.14 | F 71% | 1.79 | 0.52 | 0.79 | 1.03 |
| 39 | 5.24 | F 58% | 0.75 | 0.46 | 0.23 | 0.48 |
| 40 | 5.37 | F 68% | 1.64 | 0.66 | 3.21 | 1.84 |
| 41 | 5.45 | F 57% | 1.55 | 0.64 | 2.17 | 1.45 |
| 42 | 5.53 | F 50% | 1.51 | 1.09 | 2.00 | 1.54 |
| 43 | 5.63 | F 74% | 1.24 | 0.51 | 1.83 | 1.19 |
| 44 | 5.67 | F 77% | 1.48 | −0.09 | 1.62 | 1.00 |
| 45 | 5.78 | F 68% | 1.82 | 0.93 | 2.55 | 1.77 |
| 46 | 5.85 | F 74% | 1.55 | 0.55 | 2.23 | 1.44 |
| 47 | 5.97 | F 78% | 0.92 | 1.32 | 2.30 | 1.51 |
| 48 | 6.22 | F 89% | 1.66 | 1.32 | 2.47 | 1.82 |
| 49 | 6.30 | F 77% | 1.82 | 1.38 | 1.98 | 1.73 |
| 50 | 6.35 | F 69% | 2.06 | 2.21 | 3.99 | 2.76 |
| 51 | 6.47 | F 85% | 0.83 | 0.75 | −0.28 | 0.43 |
| 52 | 6.53 | F 70% | 1.11 | 0.93 | 1.87 | 1.30 |
| 53 | 6.63 | F 77% | 1.53 | 1.62 | 1.87 | 1.67 |
| 54 | 6.70 | F 83% | 1.96 | 1.71 | 3.88 | 2.52 |
| 55 | 6.84 | F 85% | 2.23 | 2.16 | 4.66 | 3.02 |
| 56 | 6.92 | F 90% | 1.89 | 1.62 | 2.80 | 2.10 |
| 57 | 6.98 | F 77% | 1.05 | 1.50 | 1.81 | 1.45 |
| 58 | 7.23 | F 82% | 1.00 | 0.77 | 0.42 | 0.73 |
| 59 | 7.32 | F 64% | 1.25 | 0.45 | 0.47 | 0.72 |
| 60 | 7.42 | F 75% | 0.96 | 0.81 | 0.76 | 0.84 |
| 61 | 7.43 | F 85% | 0.96 | 0.81 | 0.76 | 0.84 |
| 62 | 7.63 | F 79% | 2.68 | 1.92 | 4.18 | 2.93 |
| 63 | 7.68 | F 90% | 1.44 | 1.88 | 1.14 | 1.49 |
| 64 | 7.75 | F 91% | 1.80 | 1.14 | 2.85 | 1.93 |
| 65 | 7.87 | F 78% | 1.71 | 1.19 | 1.43 | 1.44 |
| 66 | 7.98 | F 76% | 1.47 | 1.24 | 1.72 | 1.48 |
| 67 | 8.11 | F 60% | 1.05 | 0.75 | 0.38 | 0.73 |
| 68 | 8.16 | F 83% | 1.54 | 1.44 | 1.42 | 1.47 |
| 69 | 8.30 | F 46% | 0.36 | 1.20 | −0.41 | 0.38 |
| 70 | 8.36 | F 76% | 1.38 | 0.87 | 0.96 | 1.07 |
| 71 | 8.51 | F 89% | 1.87 | 2.19 | 3.03 | 2.36 |
| 72 | 8.62 | F 72% | 1.11 | 0.74 | 1.11 | 0.99 |
| 73 | 8.67 | F 79% | 1.22 | 1.11 | 0.11 | 0.81 |
| 74 | 8.69 | F 77% | 1.19 | 0.82 | 1.51 | 1.17 |
| 75 | 8.84 | F 55% | 1.05 | 0.52 | 0.64 | 0.74 |
| 76 | 8.94 | F 63% | 0.94 | 1.15 | 1.05 | 1.05 |
| 77 | 9.06 | F 78% | 0.83 | 0.80 | 1.23 | 0.95 |
| 78 | 9.19 | F 79% | 1.13 | 1.44 | 1.70 | 1.42 |
| 79 | 9.31 | F 75% | 1.06 | 1.22 | 0.81 | 1.03 |
| 80 | 9.38 | F 65% | 1.06 | 0.65 | 1.18 | 0.96 |
| 81 | 9.41 | F 74% | 1.08 | 0.88 | 1.51 | 1.16 |
| 82 | 9.63 | F 83% | 1.32 | 1.41 | 1.61 | 1.45 |
| 83 | 9.77 | F 88% | 1.91 | 1.53 | 2.65 | 2.03 |
| 84 | 10.00 | F 78% | 1.14 | 1.20 | 1.07 | 1.13 |
| 85 | 10.12 | F 94% | 1.16 | 1.11 | 1.37 | 1.21 |
| 86 | 10.20 | F 91% | 0.72 | −0.33 | −0.25 | 0.04 |
| 87 | 10.30 | F 44% | 0.71 | 0.22 | 0.54 | 0.49 |
| 88 | 10.41 | F 76% | 1.17 | 0.79 | 0.76 | 0.91 |
| 89 | 10.51 | F 86% | 0.92 | 0.72 | 0.75 | 0.80 |
| 90 | 10.59 | F 84% | 0.47 | 0.43 | −0.32 | 0.19 |
| 91 | 10.73 | F 81% | 1.29 | 0.89 | 1.17 | 1.12 |
| 92 | 10.82 | F 92% | 0.66 | 0.92 | 0.79 | 0.79 |
| 93 | 10.91 | F 93% | 0.30 | 0.15 | −0.63 | −0.06 |
| 94 | 11.24 | F 66% | 0.69 | 0.79 | 0.37 | 0.62 |
| 95 | 11.26 | F 69% | 0.93 | 0.99 | 0.36 | 0.76 |
| 96 | 11.36 | F 89% | 1.01 | 1.06 | −0.64 | 0.48 |
| 97 | 11.46 | F 82% | 1.05 | 0.67 | −0.01 | 0.57 |
| 98 | 11.51 | F 75% | 0.47 | 0.92 | −0.01 | 0.46 |
| 99 | 11.74 | F 56% | 0.60 | 0.81 | 0.62 | 0.67 |
| 100 | 11.92 | F 88% | 1.17 | 1.38 | 0.77 | 1.11 |
| 101 | 12.13 | F 86% | 0.95 | 1.54 | 0.87 | 1.12 |
| 102 | 12.51 | F 96% | 0.68 | 1.25 | −0.14 | 0.60 |
| 103 | 12.57 | N 62% | 0.52 | 0.62 | 0.58 | 0.57 |
| 104 | 12.75 | N 62% | 0.59 | 0.57 | 0.52 | 0.56 |
| 105 | 12.86 | F 89% | 1.14 | 1.44 | 1.27 | 1.28 |
| 106 | 13.36 | F 73% | 0.19 | 0.65 | −0.50 | 0.11 |
| 107 | 13.47 | F 75% | −0.44 | −0.39 | −1.78 | −0.87 |
| 108 | 13.66 | F 65% | 0.42 | 0.54 | −0.42 | 0.18 |
| 109 | 13.88 | F 85% | 1.02 | 1.11 | 1.14 | 1.09 |
| 110 | 14.07 | F 55% | 0.67 | 1.17 | 0.61 | 0.82 |
| 111 | 14.23 | F 43% | 0.85 | 1.16 | 0.87 | 0.96 |
| 112 | 14.34 | F 74% | 0.77 | 1.20 | 0.33 | 0.77 |
| 113 | 14.71 | F 67% | 0.47 | 1.07 | 0.31 | 0.61 |
| 114 | 14.84 | N 52% | 0.55 | 0.41 | −0.02 | 0.31 |
| 115 | 15.19 | F 45% | 0.47 | 0.54 | 0.53 | 0.51 |
| 116 | 15.47 | F 55% | −0.55 | 0.47 | 0.34 | 0.09 |
| 117 | 15.65 | F 86% | 0.82 | 1.32 | 1.35 | 1.16 |
| 118 | 15.92 | F 46% | 0.05 | 0.53 | 0.29 | 0.29 |
| 119 | 16.14 | Al 41% | 0.11 | 0.81 | 0.97 | 0.63 |
| 120 | 17.19 | Al 50% | 1.07 | 0.86 | 0.31 | 0.75 |
| 121 | 17.40 | N 75% | 1.79 | 0.94 | 0.74 | 1.16 |
| 122 | 18.08 | N 68% | 0.97 | 1.11 | 0.54 | 0.87 |
| 123 | 18.87 | N 74% | 1.24 | 0.83 | 0.38 | 0.82 |
| 124 | 19.11 | N 74% | 1.31 | 0.72 | 0.37 | 0.80 |
| 125 | 20.49 | N 78% | 1.91 | 0.77 | 1.09 | 1.26 |
| 126 | 20.70 | N 78% | 1.59 | 0.76 | 0.76 | 1.04 |
| 127 | 21.03 | N 53% | 1.38 | 0.65 | 0.56 | 0.86 |
| 128 | 21.95 | N 73% | 1.54 | 0.80 | 0.98 | 1.11 |
| 129 | 24.53 | N 83% | 0.71 | 0.90 | 0.25 | 0.62 |
| 130 | 24.79 | N 78% | 1.16 | 1.21 | 0.31 | 0.89 |
| 131 | 25.69 | N 76% | 0.70 | 0.97 | 0.59 | 0.76 |
| 132 | 28.08 | N 84% | 1.61 | 0.97 | 0.12 | 0.90 |

Over the whole mesh, with the branches numbered by frequency at each wave vector:

| Branch | Range (THz) | Mean γ | Its standard deviation | Heat capacity at 300 K (k) | Mostly |
| --- | --- | --- | --- | --- | --- |
| 1 | 0.27 to 1.26 | 14.65 | 7.27 | 0.998 | Dy 51% |
| 2 | 0.30 to 1.56 | 0.95 | 5.35 | 0.997 | Dy 69% |
| 3 | 0.56 to 1.86 | 1.08 | 3.59 | 0.996 | Dy 69% |
| 4 | 0.84 to 2.01 | 0.02 | 2.03 | 0.994 | Dy 72% |
| 5 | 1.18 to 2.11 | 0.52 | 1.14 | 0.993 | Dy 73% |
| 6 | 1.34 to 2.26 | 0.65 | 1.10 | 0.992 | Dy 74% |
| 7 | 1.81 to 2.31 | 0.48 | 0.69 | 0.991 | Dy 75% |
| 8 | 1.94 to 2.39 | 0.70 | 0.69 | 0.990 | Dy 77% |
| 9 | 2.05 to 2.46 | 0.76 | 0.58 | 0.989 | Dy 78% |
| 10 | 2.16 to 2.55 | 0.83 | 0.54 | 0.988 | Dy 78% |
| 11 | 2.31 to 2.65 | 0.86 | 0.64 | 0.987 | Dy 77% |
| 12 | 2.47 to 2.74 | 0.84 | 0.60 | 0.986 | Dy 77% |
| 13 | 2.60 to 2.82 | 0.91 | 0.59 | 0.984 | Dy 77% |
| 14 | 2.71 to 2.95 | 0.87 | 0.49 | 0.983 | Dy 76% |
| 15 | 2.80 to 3.06 | 0.67 | 0.39 | 0.982 | Dy 78% |
| 16 | 2.92 to 3.16 | 0.65 | 0.45 | 0.981 | Dy 77% |
| 17 | 3.05 to 3.22 | 0.62 | 0.46 | 0.979 | Dy 76% |
| 18 | 3.15 to 3.32 | 0.59 | 0.53 | 0.978 | Dy 74% |
| 19 | 3.22 to 3.40 | 0.65 | 0.68 | 0.977 | Dy 71% |
| 20 | 3.31 to 3.55 | 0.63 | 0.54 | 0.975 | Dy 68% |
| 21 | 3.43 to 3.65 | 0.83 | 0.53 | 0.974 | Dy 66% |
| 22 | 3.55 to 3.73 | 0.76 | 0.46 | 0.972 | Dy 65% |
| 23 | 3.61 to 3.82 | 1.07 | 0.50 | 0.971 | Dy 64% |
| 24 | 3.68 to 3.91 | 0.99 | 0.47 | 0.970 | Dy 63% |
| 25 | 3.78 to 4.06 | 0.92 | 0.59 | 0.968 | Dy 60% |
| 26 | 3.88 to 4.12 | 1.31 | 0.49 | 0.966 | Dy 55% |
| 27 | 3.98 to 4.23 | 1.18 | 0.50 | 0.965 | Dy 55% |
| 28 | 4.10 to 4.33 | 1.11 | 0.49 | 0.963 | Dy 56% |
| 29 | 4.20 to 4.44 | 1.18 | 0.43 | 0.961 | Dy 54% |
| 30 | 4.39 to 4.56 | 1.36 | 0.46 | 0.959 | Dy 49% |
| 31 | 4.52 to 4.67 | 0.91 | 0.41 | 0.957 | F 49% |
| 32 | 4.58 to 4.73 | 0.88 | 0.39 | 0.955 | F 53% |
| 33 | 4.66 to 4.81 | 1.05 | 0.34 | 0.953 | F 55% |
| 34 | 4.75 to 4.90 | 1.01 | 0.45 | 0.952 | F 58% |
| 35 | 4.83 to 5.00 | 1.09 | 0.35 | 0.950 | F 59% |
| 36 | 4.92 to 5.08 | 0.96 | 0.39 | 0.948 | F 59% |
| 37 | 5.01 to 5.18 | 1.08 | 0.29 | 0.946 | F 60% |
| 38 | 5.11 to 5.28 | 1.04 | 0.28 | 0.945 | F 67% |
| 39 | 5.19 to 5.35 | 1.09 | 0.34 | 0.943 | F 64% |
| 40 | 5.26 to 5.41 | 1.12 | 0.38 | 0.941 | F 64% |
| 41 | 5.32 to 5.55 | 1.31 | 0.26 | 0.939 | F 64% |
| 42 | 5.46 to 5.62 | 1.34 | 0.24 | 0.937 | F 63% |
| 43 | 5.55 to 5.69 | 1.35 | 0.30 | 0.935 | F 70% |
| 44 | 5.62 to 5.76 | 1.34 | 0.32 | 0.933 | F 67% |
| 45 | 5.74 to 5.85 | 1.62 | 0.51 | 0.931 | F 73% |
| 46 | 5.82 to 5.95 | 1.77 | 0.30 | 0.929 | F 73% |
| 47 | 5.90 to 6.08 | 1.77 | 0.36 | 0.927 | F 76% |
| 48 | 6.03 to 6.27 | 2.07 | 0.37 | 0.923 | F 81% |
| 49 | 6.11 to 6.32 | 1.81 | 0.33 | 0.921 | F 80% |
| 50 | 6.27 to 6.45 | 1.63 | 0.25 | 0.918 | F 79% |
| 51 | 6.34 to 6.55 | 1.35 | 0.32 | 0.916 | F 75% |
| 52 | 6.43 to 6.65 | 1.66 | 0.36 | 0.913 | F 81% |
| 53 | 6.53 to 6.77 | 1.57 | 0.28 | 0.910 | F 78% |
| 54 | 6.67 to 6.90 | 1.91 | 0.47 | 0.907 | F 79% |
| 55 | 6.81 to 7.02 | 1.78 | 0.54 | 0.904 | F 81% |
| 56 | 6.92 to 7.15 | 1.37 | 0.38 | 0.901 | F 80% |
| 57 | 7.00 to 7.22 | 1.60 | 0.35 | 0.898 | F 81% |
| 58 | 7.08 to 7.35 | 1.39 | 0.43 | 0.895 | F 81% |
| 59 | 7.20 to 7.44 | 1.46 | 0.42 | 0.893 | F 84% |
| 60 | 7.31 to 7.54 | 1.33 | 0.33 | 0.890 | F 80% |
| 61 | 7.42 to 7.59 | 1.64 | 0.30 | 0.888 | F 80% |
| 62 | 7.56 to 7.71 | 1.65 | 0.38 | 0.885 | F 78% |
| 63 | 7.66 to 7.81 | 1.67 | 0.47 | 0.882 | F 82% |
| 64 | 7.73 to 7.93 | 1.29 | 0.34 | 0.879 | F 77% |
| 65 | 7.86 to 8.02 | 1.23 | 0.27 | 0.876 | F 76% |
| 66 | 7.94 to 8.15 | 1.17 | 0.28 | 0.872 | F 75% |
| 67 | 8.08 to 8.25 | 1.18 | 0.32 | 0.870 | F 72% |
| 68 | 8.14 to 8.41 | 1.31 | 0.32 | 0.866 | F 69% |
| 69 | 8.25 to 8.49 | 1.21 | 0.44 | 0.863 | F 69% |
| 70 | 8.37 to 8.57 | 1.26 | 0.35 | 0.860 | F 76% |
| 71 | 8.45 to 8.71 | 1.29 | 0.31 | 0.857 | F 74% |
| 72 | 8.53 to 8.80 | 1.11 | 0.23 | 0.854 | F 77% |
| 73 | 8.64 to 8.88 | 1.08 | 0.20 | 0.851 | F 78% |
| 74 | 8.70 to 9.00 | 1.13 | 0.23 | 0.848 | F 78% |
| 75 | 8.84 to 9.15 | 1.19 | 0.21 | 0.845 | F 79% |
| 76 | 8.94 to 9.21 | 0.98 | 0.19 | 0.841 | F 76% |
| 77 | 9.04 to 9.32 | 0.97 | 0.19 | 0.838 | F 71% |
| 78 | 9.15 to 9.39 | 1.13 | 0.19 | 0.835 | F 78% |
| 79 | 9.29 to 9.50 | 1.29 | 0.25 | 0.832 | F 78% |
| 80 | 9.36 to 9.61 | 1.31 | 0.30 | 0.829 | F 75% |
| 81 | 9.41 to 9.71 | 1.22 | 0.27 | 0.825 | F 79% |
| 82 | 9.63 to 9.85 | 1.12 | 0.21 | 0.820 | F 77% |
| 83 | 9.76 to 9.98 | 1.16 | 0.33 | 0.816 | F 69% |
| 84 | 9.88 to 10.08 | 1.14 | 0.34 | 0.812 | F 71% |
| 85 | 10.01 to 10.18 | 1.00 | 0.26 | 0.808 | F 78% |
| 86 | 10.13 to 10.37 | 0.87 | 0.29 | 0.804 | F 72% |
| 87 | 10.24 to 10.44 | 0.91 | 0.39 | 0.800 | F 72% |
| 88 | 10.31 to 10.53 | 0.88 | 0.26 | 0.798 | F 74% |
| 89 | 10.42 to 10.63 | 0.76 | 0.24 | 0.794 | F 81% |
| 90 | 10.51 to 10.70 | 0.70 | 0.30 | 0.790 | F 86% |
| 91 | 10.60 to 10.84 | 0.55 | 0.34 | 0.787 | F 85% |
| 92 | 10.75 to 10.94 | 0.21 | 0.33 | 0.783 | F 89% |
| 93 | 10.85 to 11.10 | 0.47 | 0.32 | 0.778 | F 84% |
| 94 | 11.05 to 11.24 | 0.60 | 0.23 | 0.772 | F 72% |
| 95 | 11.16 to 11.31 | 0.51 | 0.16 | 0.768 | F 67% |
| 96 | 11.29 to 11.44 | 0.61 | 0.17 | 0.765 | F 76% |
| 97 | 11.39 to 11.52 | 0.76 | 0.15 | 0.761 | F 75% |
| 98 | 11.47 to 11.62 | 0.72 | 0.19 | 0.759 | F 73% |
| 99 | 11.57 to 11.75 | 0.64 | 0.17 | 0.755 | F 79% |
| 100 | 11.79 to 12.04 | 0.90 | 0.18 | 0.746 | F 84% |
| 101 | 11.90 to 12.29 | 0.76 | 0.31 | 0.737 | F 75% |
| 102 | 12.17 to 12.54 | 0.65 | 0.26 | 0.728 | F 64% |
| 103 | 12.49 to 12.73 | 0.66 | 0.15 | 0.720 | F 65% |
| 104 | 12.66 to 12.99 | 0.68 | 0.16 | 0.712 | F 54% |
| 105 | 12.87 to 13.27 | 0.86 | 0.23 | 0.702 | F 75% |
| 106 | 13.24 to 13.42 | 0.57 | 0.24 | 0.693 | F 80% |
| 107 | 13.41 to 13.60 | −0.58 | 0.40 | 0.687 | F 71% |
| 108 | 13.56 to 13.78 | 0.08 | 0.43 | 0.681 | F 63% |
| 109 | 13.71 to 13.98 | 1.00 | 0.27 | 0.674 | F 81% |
| 110 | 13.92 to 14.27 | 0.96 | 0.17 | 0.666 | F 66% |
| 111 | 14.13 to 14.42 | 0.79 | 0.16 | 0.659 | F 49% |
| 112 | 14.32 to 14.66 | 0.76 | 0.11 | 0.653 | F 57% |
| 113 | 14.57 to 14.88 | 0.56 | 0.06 | 0.641 | F 50% |
| 114 | 14.80 to 15.10 | 0.42 | 0.15 | 0.634 | F 50% |
| 115 | 15.17 to 15.32 | 0.38 | 0.11 | 0.622 | F 50% |
| 116 | 15.46 to 15.74 | 0.51 | 0.50 | 0.609 | F 64% |
| 117 | 15.65 to 15.78 | 0.80 | 0.49 | 0.605 | F 74% |
| 118 | 15.82 to 15.99 | 0.49 | 0.13 | 0.598 | F 46% |
| 119 | 16.12 to 16.90 | 0.64 | 0.06 | 0.577 | N 54% |
| 120 | 16.52 to 17.18 | 0.71 | 0.10 | 0.564 | N 62% |
| 121 | 17.34 to 17.69 | 0.90 | 0.10 | 0.539 | N 73% |
| 122 | 17.82 to 18.28 | 0.83 | 0.09 | 0.521 | N 75% |
| 123 | 18.39 to 18.94 | 0.91 | 0.11 | 0.499 | N 80% |
| 124 | 18.97 to 19.96 | 0.90 | 0.05 | 0.475 | N 66% |
| 125 | 19.79 to 20.64 | 0.84 | 0.13 | 0.444 | N 61% |
| 126 | 20.30 to 21.03 | 0.87 | 0.06 | 0.431 | N 63% |
| 127 | 20.78 to 21.89 | 1.19 | 0.09 | 0.407 | N 70% |
| 128 | 21.56 to 22.41 | 1.19 | 0.04 | 0.388 | N 74% |
| 129 | 24.54 to 24.84 | 0.62 | 0.02 | 0.313 | N 83% |
| 130 | 24.82 to 25.65 | 0.84 | 0.04 | 0.297 | N 77% |
| 131 | 25.71 to 27.10 | 0.78 | 0.04 | 0.269 | N 77% |
| 132 | 27.33 to 28.08 | 0.89 | 0.01 | 0.237 | N 83% |

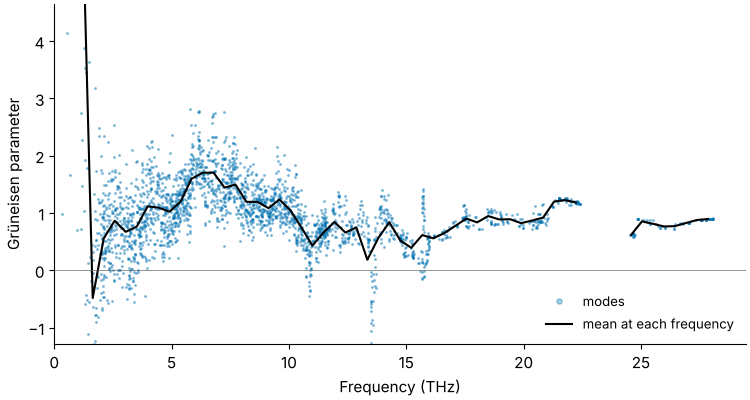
The volume Grüneisen parameters of 2,500 modes of S4 picked at random from the mesh, of which 41 lie outside the plot. A positive one softens as the crystal swells. Modes with a negative one hold 4.7% of the heat capacity at 300 K.

#### Expansion to first order

Warming at a fixed cell builds up a thermal pressure, positive in compression, whose slope with temperature is Σ c·γᵢ/V over the modes, where c is a mode's heat capacity. Letting the cell yield turns that into α = S·Σ c·γ/V. At 300 K, Cv = 2.4572 k per atom and V = 13.374 Å³ per atom, so Cv/V = 2.5367 MPa/K.

| Direction | γ, weighted by heat capacity | Thermal pressure's slope (MPa/K) | α (10⁻⁶/K) |
| --- | --- | --- | --- |
| xx | 1.288 | 3.267 | 7.15 |
| yy | 0.691 | 1.752 | −7.83 |
| zz | 1.426 | 3.617 | 54.37 |
| yz | −0.220 | −0.558 | −30.82 |
| xz | −0.059 | −0.151 | 7.00 |
| xy | −0.103 | −0.262 | −40.37 |

The first three add up to a volume coefficient of 53.7×10⁻⁶/K, and the shears are engineering strains. The tensor's principal values are −23.4, 17.7, 59.3×10⁻⁶/K. Zero-point motion alone swells the static cell by 0.92% in volume. The heat capacity at constant pressure adds T·V·α·C·α, which is 0.0677 k per atom at 300 K.

| T (K) | γ = αBV/Cv | α along a (10⁻⁶/K) | along b | along c | α volume | Volume over the static one (%) | Cp (J/(K mol of atoms)) |
| --- | --- | --- | --- | --- | --- | --- | --- |
| 30 | 4.049 | 1.02 | −9.88 | 17.06 | 13.11 | 0.940 | 1.603 |
| 40 | 2.924 | 1.55 | −11.25 | 20.11 | 16.08 | 0.955 | 2.726 |
| 50 | 2.414 | 2.02 | −12.21 | 23.03 | 19.15 | 0.972 | 3.931 |
| 75 | 1.918 | 3.02 | −13.65 | 30.08 | 26.99 | 1.030 | 6.991 |
| 100 | 1.713 | 3.83 | −14.10 | 35.70 | 33.79 | 1.106 | 9.822 |
| 125 | 1.589 | 4.52 | −13.98 | 39.66 | 39.05 | 1.198 | 12.268 |
| 150 | 1.503 | 5.10 | −13.62 | 42.38 | 43.00 | 1.301 | 14.313 |
| 200 | 1.395 | 6.01 | −12.74 | 45.63 | 48.31 | 1.530 | 17.393 |
| 250 | 1.334 | 6.68 | −11.99 | 47.37 | 51.57 | 1.780 | 19.505 |
| 300 | 1.296 | 7.16 | −11.41 | 48.40 | 53.70 | 2.044 | 20.994 |
| 350 | 1.271 | 7.52 | −10.99 | 49.05 | 55.16 | 2.316 | 22.078 |
| 400 | 1.254 | 7.79 | −10.68 | 49.49 | 56.20 | 2.595 | 22.895 |
| 450 | 1.242 | 8.00 | −10.44 | 49.79 | 56.96 | 2.878 | 23.531 |
| 500 | 1.233 | 8.16 | −10.25 | 50.02 | 57.53 | 3.164 | 24.041 |

Under 30 K the mesh is too coarse for the few modes that count. By 600 K the strain from warming has passed 1.7% in the mean or 3% in one direction, and a theory of first order gives no value.

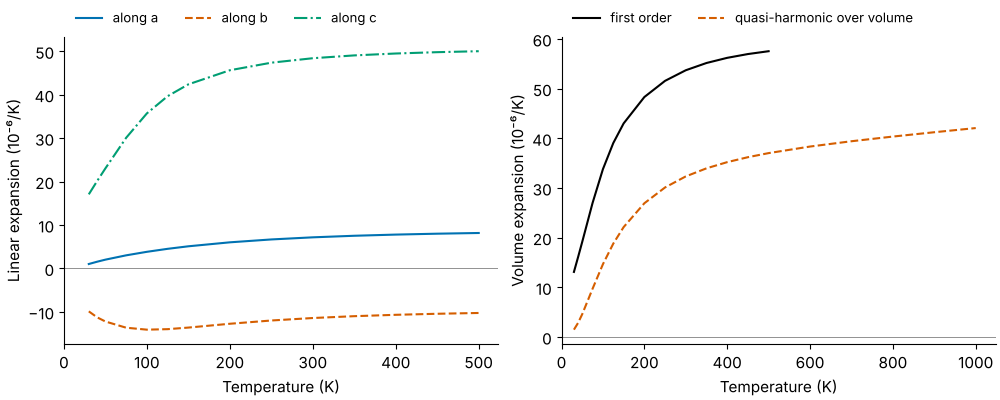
The coefficients of thermal expansion of S4, along the conventional cell's axes to first order (left) and of its volume (right). The first-order curves end before the strain from warming passes 1.7% in the mean or 3% in one direction. The quasi-harmonic curve ends where its least free energy leaves the volumes in the fit, or at 1,000 K.

#### The quasi-harmonic approximation over volume

At each of these volumes the cell's shape and the atoms were relaxed in the static potential, and the phonons were calculated again. Energies are in meV per atom, the static one being measured from the static minimum.

| Change (%) | Volume (Å³/atom) | Static energy | Static pressure (GPa) | Lowest mode (THz) | Mean (THz) | Phonons' free energy at 0 K | 300 K | 600 K | 900 K | In the fit |
| --- | --- | --- | --- | --- | --- | --- | --- | --- | --- | --- |
| −3.5 | 12.906 | 3.50 | 2.759 | 0.29 | 9.364 | 58.09 | 24.78 | −71.95 | −206.34 | no |
| −2.0 | 13.106 | 0.98 | 1.310 | 0.27 | 9.219 | 57.19 | 23.13 | −74.88 | −210.62 | yes |
| −1.0 | 13.240 | 0.22 | 0.543 | 0.23 | 9.137 | 56.68 | 22.12 | −76.69 | −213.27 | yes |
| 0.0 | 13.374 | 0.00 | 0.000 | 0.27 | 9.074 | 56.29 | 21.43 | −77.92 | −215.07 | yes |
| 1.0 | 13.508 | 0.29 | −0.706 | 0.26 | 8.993 | 55.79 | 20.50 | −79.58 | −217.50 | yes |
| 2.0 | 13.641 | 1.20 | −1.470 | 0.28 | 8.914 | 55.30 | 19.77 | −80.81 | −219.29 | yes |
| 3.5 | 13.842 | 3.73 | −2.549 | 0.28 | 8.796 | 54.57 | 18.55 | −82.94 | −222.39 | yes |
| 5.0 | 14.042 | 7.56 | −3.562 | 0.28 | 8.680 | 53.84 | 17.32 | −85.11 | −225.56 | yes |
| 7.0 | 14.310 | 14.56 | −4.818 | 0.27 | 8.526 | 52.89 | 15.61 | −88.14 | −229.99 | yes |
| 9.5 | 14.644 | 26.09 | −6.165 | 0.26 | 8.344 | 51.76 | 13.34 | −92.26 | −236.03 | yes |

Modes that are imaginary or under 0.1 THz are left out of the sums, and take their entropy with them. So the fit uses the longest run of volumes round the static one in which a real lowest mode keeps a third of its frequency, the share that is left out changes by under 0.05%, the cell relaxed, and the results lie on smooth curves.

The static energy is fitted by a third-order Birch–Murnaghan curve, which gives the calculated pressures within 0.15 GPa, and the phonons' free energy by a parabola, which misses it at 300 K by at most 0.112 meV per atom. Their sum F is least at the equilibrium volume. There B = V·∂²F/∂V², α = (∂s/∂V)/B with s the entropy, and Cp = Cv + T·V·B·α².

| T (K) | Volume (Å³/atom) | B (GPa) | α volume (10⁻⁶/K) | The same to first order | Cp (J/(K mol of atoms)) |
| --- | --- | --- | --- | --- | --- |
| 0 | 13.4662 | 71.9 | 0.0 | 0.0 | 0.000 |
| 50 | 13.4674 | 71.8 | 4.6 | 19.1 | 3.948 |
| 75 | 13.4697 | 71.7 | 9.7 | 27.0 | 7.012 |
| 100 | 13.4735 | 71.6 | 14.7 | 33.8 | 9.823 |
| 125 | 13.4793 | 71.5 | 18.8 | 39.0 | 12.235 |
| 150 | 13.4862 | 71.4 | 22.1 | 43.0 | 14.241 |
| 200 | 13.5031 | 71.1 | 26.9 | 48.3 | 17.243 |
| 250 | 13.5224 | 70.8 | 30.1 | 51.6 | 19.277 |
| 300 | 13.5435 | 70.5 | 32.3 | 53.7 | 20.689 |
| 350 | 13.5658 | 70.2 | 34.0 | 55.2 | 21.700 |
| 400 | 13.5893 | 69.9 | 35.2 | 56.2 | 22.446 |
| 450 | 13.6139 | 69.6 | 36.2 | 57.0 | 23.012 |
| 500 | 13.6389 | 69.3 | 37.0 | 57.5 | 23.455 |
| 600 | 13.6904 | 68.7 | 38.3 | none | 24.100 |
| 700 | 13.7434 | 68.0 | 39.4 | none | 24.554 |
| 800 | 13.7984 | 67.3 | 40.4 | none | 24.899 |
| 900 | 13.8549 | 66.7 | 41.2 | none | 25.181 |
| 1000 | 13.9126 | 66.0 | 42.1 | none | 25.425 |

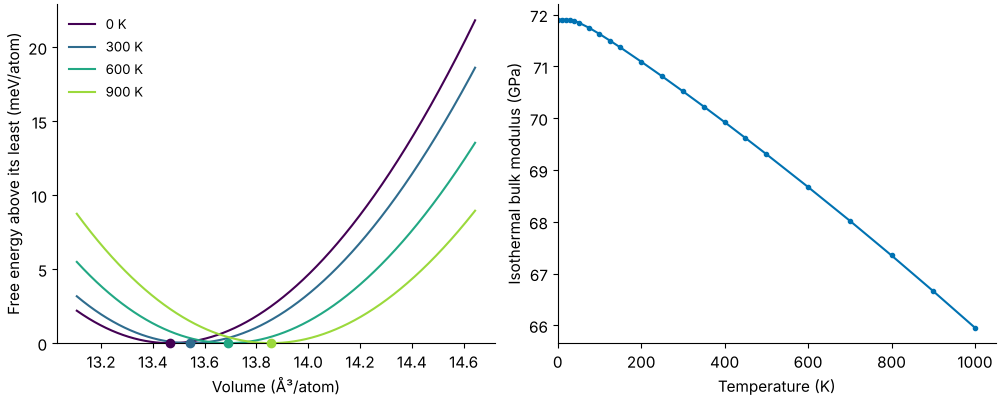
The fitted quasi-harmonic free energy of S4 against volume, each curve measured from its own lowest value, with a dot on each minimum that lies inside the range (left). The bulk modulus is the curvature at the minimum (right).

#### Error bars

The first-order calculation was repeated with a supercell of 1496 atoms, a mesh of 8×6×4 and strains of ±1.0%. Its lowest mode is 0.35 THz. At 300 K the two runs give the following.

| Run | α along a (10⁻⁶/K) | along b | along c | α volume | γ = αBV/Cv | Static B (GPa) | Cp (J/(K mol of atoms)) | Entropy (J/(K mol of atoms)) |
| --- | --- | --- | --- | --- | --- | --- | --- | --- |
| Main | 7.16 | −11.41 | 48.40 | 53.70 | 1.30 | 61.20 | 20.99 | 23.53 |
| Repeated | 3.66 | 0.87 | 39.37 | 50.00 | 1.22 | 61.79 | 20.87 | 23.55 |

The fit over volume was repeated without an outer volume.

| Fit | B (GPa) | α volume (10⁻⁶/K) |
| --- | --- | --- |
| All volumes | 70.52 | 32.33 |
| Without the smallest | 72.30 | 29.86 |
| Without the largest | 70.66 | 32.62 |

| Value | Source | Arithmetic | Change |
| --- | --- | --- | --- |
| Volume expansion, first order (10⁻⁶/K) | supercell, mesh and strain | 50.00 − 53.70 | −3.70 |
| Volume expansion, first order (10⁻⁶/K) | the two theories | 32.33 − 53.70 | −21.37 |
| Volume expansion, quasi-harmonic over volume (10⁻⁶/K) | the two theories | 53.70 − 32.33 | 21.37 |
| Volume expansion, quasi-harmonic over volume (10⁻⁶/K) | the fit's range | 29.86 − 32.33 | −2.47 |
| Grüneisen parameter, αBV/Cv | supercell, mesh and strain | 1.22 − 1.30 | −0.08 |
| Grüneisen parameter, αBV/Cv | the two theories | −21.37 × 0.0241, which is BV/Cv in 10⁶ K | −0.52 |
| Cp (J/(K mol of atoms)) | supercell, mesh and strain | 20.87 − 20.99 | −0.12 |
| Cp (J/(K mol of atoms)) | the expansion's bar | 2 × 21.69/100.47 × 0.56, which is Cp − Cv; 100.47 is the sum of the principal expansions without their signs | 0.24 |
| Vibrational entropy (J/(K mol of atoms)) | supercell, mesh and strain | 23.55 − 23.53 | 0.02 |
| Static bulk modulus (GPa) | supercell, mesh and strain | 61.79 − 61.20 | 0.59 |
| Bulk modulus, quasi-harmonic over volume (GPa) | the fit's range | 72.30 − 70.52 | 1.78 |

A value's bar is the root of the sum of the squares of its changes, and at least one in the last place that is printed.

### The polymorph's values

| At 300 K | Value | Error bar | The bar covers |
| --- | --- | --- | --- |
| Volume expansion, first order (10⁻⁶/K) | 53.7 | ±21.7 | supercell, mesh and strain; the two theories |
| Volume expansion, quasi-harmonic over volume (10⁻⁶/K) | 32.3 | ±21.5 | the two theories; the fit's range |
| Grüneisen parameter, αBV/Cv | 1.30 | ±0.53 | supercell, mesh and strain; the two theories |
| Cp (J/(K mol of atoms)) | 20.99 | ±0.27 | supercell, mesh and strain; the expansion's bar |
| Vibrational entropy (J/(K mol of atoms)) | 23.53 | ±0.02 | supercell, mesh and strain |
| Static bulk modulus (GPa) | 61.2 | ±0.6 | supercell, mesh and strain |
| Bulk modulus, quasi-harmonic over volume (GPa) | 70.5 | ±1.8 | the fit's range |
| Cp (J/(g K)) | 0.406 | ±0.005 | supercell, mesh and strain; the expansion's bar |
| Debye temperature of the hot limit, from the mean square frequency (K) | 663 | not calculated | nothing |

The linear expansion of S4 at 300 K, to first order and in 10⁻⁶/K, is:

| Run | Along a | Along b | Along c | Least principal value | Middle | Greatest |
| --- | --- | --- | --- | --- | --- | --- |
| Main | 7.2 | −11.4 | 48.4 | −23.4 | 17.7 | 59.3 |
| Repeated with other settings | 3.7 | 0.9 | 39.4 | −8.7 | 12.3 | 46.4 |

As a test, six supercells were drawn from the harmonic phonons' own distribution of displacements, with zero-point motion. This is the rms force that the harmonic constants miss in them, as a share of the whole, at the first of 100, 300 and 600 K where it passes 40%. The test's supercell is smaller than the phonons', and has harmonic constants of its own. A large share need not shift an element's mean frequency much.

| T (K) | All atoms of S4 | N | F | Al | Dy |
| --- | --- | --- | --- | --- | --- |
| 600 | 37% | 24% | 43% | 30% | 42% |

No bar covers anharmonicity beyond the quasi-harmonic level or the functional's error. Even at 100 K the two routes give 33.8 and 14.7 × 10⁻⁶/K for S4, so their difference may be partly numerical. For F in S4 43% of the rms force isn't harmonic at 600 K, so that element's motion is rough from there. No separate long-range electric term is added to the phonons, so the splitting of longitudinal from transverse optical modes is missing at Γ and rough near it. Values above room temperature assume that the phase survives.

## Inelastic neutron scattering of polymorph S4

The phonons here are calculated in the learned interatomic potential that was used for the structure search.

A neutron that creates a phonon loses that phonon's energy, so the scattering at each momentum transfer Q maps the spectrum. For one mode of angular frequency ω and eigenvector e, the strength is |Σ b·exp(−Q·U·Q/2)·(Q·e)/√m|²·(n + 1)·ħ/(2ω). Σ runs over the primitive cell's N atoms, b is the natural element's coherent scattering length in pymatgen's table, U the atom's mean square displacement, m its mass and n the mode's occupation. The dynamical matrix is taken at Q with the atoms' positions in its phases, so e already holds the phase factor through which the atoms interfere. S(Q, E) is the sum of the strengths in an energy bin, averaged over the directions of Q, and divided by N and by the bin's width. Modes under 0.1 THz are left out.

### Polymorph S4

The phonons are the learned potential's, from a supercell of 3300 atoms. In each of 40 shells of Q, 0.25 1/Å thick, 100 vectors were drawn at random. The table gives S(Q, E) in thousandths of fm² per meV and atom, averaged over ranges of Q in 1/Å. Empty rows are skipped. Below the optical modes the scattering comes from few of the vectors, and is the least sure. Warming fills the low modes, but its thermal factor also weakens every one-phonon line, so the warm spectrum can lie under the cold one at high energies.

| Energy (meV) | 20 K, Q 0 to 2 | 20 K, Q 2 to 4 | 20 K, Q 4 to 6 | 20 K, Q 6 to 8 | 20 K, Q 8 to 10 | 300 K, Q 2 to 10 |
| --- | --- | --- | --- | --- | --- | --- |
| 0.0 to 2.6 | 1.0 | 20.3 | 36.1 | 84.1 | 231.0 | 609.8 |
| 2.6 to 5.3 | 3.9 | 49.8 | 125.0 | 214.7 | 368.2 | 738.9 |
| 5.3 to 7.9 | 4.1 | 54.7 | 115.0 | 228.5 | 376.8 | 582.5 |
| 7.9 to 10.5 | 5.8 | 70.0 | 159.1 | 296.1 | 490.3 | 593.3 |
| 10.5 to 13.1 | 5.1 | 56.5 | 130.5 | 246.7 | 398.9 | 399.6 |
| 13.1 to 15.8 | 4.4 | 46.8 | 115.4 | 210.2 | 337.0 | 287.1 |
| 15.8 to 18.4 | 3.4 | 33.9 | 85.1 | 157.7 | 243.5 | 183.9 |
| 18.4 to 21.0 | 3.3 | 34.8 | 88.3 | 161.6 | 242.9 | 164.7 |
| 21.0 to 23.6 | 3.0 | 30.3 | 79.4 | 143.5 | 207.2 | 132.1 |
| 23.6 to 26.3 | 2.2 | 21.5 | 58.1 | 100.7 | 144.6 | 84.7 |
| 26.3 to 28.9 | 1.9 | 19.9 | 51.4 | 91.0 | 132.1 | 72.3 |
| 28.9 to 31.5 | 2.1 | 19.3 | 50.5 | 89.1 | 124.9 | 67.6 |
| 31.5 to 34.1 | 2.2 | 18.0 | 47.9 | 85.8 | 119.3 | 63.0 |
| 34.1 to 36.8 | 2.5 | 18.8 | 52.5 | 87.5 | 130.8 | 67.8 |
| 36.8 to 39.4 | 2.6 | 16.1 | 42.7 | 76.9 | 109.5 | 55.0 |
| 39.4 to 42.0 | 2.0 | 12.1 | 32.7 | 60.5 | 82.1 | 41.1 |
| 42.0 to 44.6 | 2.5 | 13.1 | 36.2 | 65.5 | 96.9 | 45.2 |
| 44.6 to 47.3 | 2.3 | 11.1 | 30.2 | 54.8 | 77.9 | 36.3 |
| 47.3 to 49.9 | 1.9 | 8.4 | 23.4 | 42.0 | 62.5 | 28.3 |
| 49.9 to 52.5 | 1.5 | 6.9 | 18.8 | 34.3 | 47.6 | 22.6 |
| 52.5 to 55.1 | 1.1 | 6.2 | 15.8 | 30.2 | 42.0 | 19.7 |
| 55.1 to 57.8 | 1.8 | 7.4 | 20.3 | 37.1 | 53.3 | 23.5 |
| 57.8 to 60.4 | 1.5 | 7.1 | 18.5 | 34.7 | 49.9 | 22.7 |
| 60.4 to 63.0 | 1.2 | 6.2 | 16.8 | 27.2 | 43.0 | 19.6 |
| 63.0 to 65.6 | 1.1 | 4.9 | 13.3 | 23.2 | 35.5 | 15.2 |
| 65.6 to 68.3 | 0.5 | 3.0 | 7.3 | 13.6 | 20.7 | 9.3 |
| 68.3 to 70.9 | 0.9 | 4.7 | 12.4 | 22.6 | 32.7 | 15.4 |
| 70.9 to 73.5 | 0.6 | 3.7 | 9.6 | 17.1 | 26.5 | 12.2 |
| 73.5 to 76.1 | 0.7 | 3.9 | 9.5 | 19.0 | 28.1 | 12.8 |
| 76.1 to 78.8 | 0.6 | 3.9 | 9.7 | 17.8 | 28.1 | 12.6 |
| 78.8 to 81.4 | 0.3 | 2.1 | 5.0 | 10.2 | 14.8 | 6.8 |
| 81.4 to 84.0 | 0.3 | 1.9 | 4.8 | 9.3 | 12.3 | 6.0 |
| 84.0 to 86.6 | 0.6 | 3.9 | 10.4 | 19.9 | 30.1 | 13.5 |
| 86.6 to 89.3 | 0.3 | 1.7 | 4.0 | 6.5 | 11.7 | 5.0 |
| 89.3 to 91.9 | 0.6 | 3.1 | 8.2 | 14.3 | 23.6 | 10.5 |
| 91.9 to 94.5 | 0.2 | 1.0 | 2.6 | 4.1 | 6.1 | 3.0 |
| 99.8 to 102.4 | 0.5 | 2.5 | 7.1 | 11.6 | 18.6 | 8.4 |
| 102.4 to 105.0 | 0.3 | 2.2 | 5.2 | 9.1 | 14.5 | 6.5 |
| 105.0 to 107.7 | 0.2 | 1.3 | 3.3 | 6.4 | 10.8 | 4.5 |
| 107.7 to 110.3 | 0.2 | 1.2 | 3.3 | 6.9 | 9.1 | 4.3 |
| 110.3 to 112.9 | 0.1 | 0.8 | 2.2 | 3.9 | 6.0 | 2.7 |
| 112.9 to 115.5 | 0.4 | 1.6 | 3.9 | 6.5 | 10.0 | 4.6 |
| 115.5 to 118.2 | 0.3 | 0.9 | 2.6 | 4.3 | 7.3 | 3.1 |

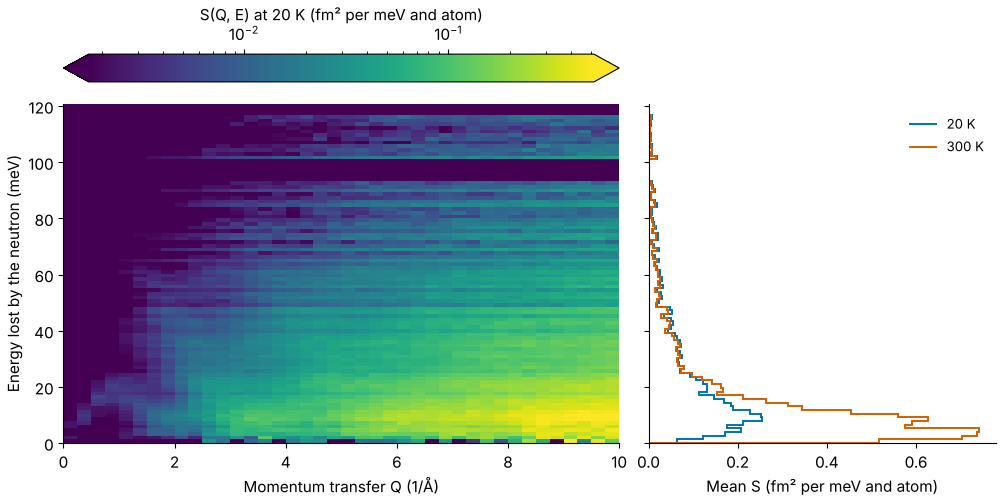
The coherent one-phonon scattering by a powder of S4 at 20 K (left, on a logarithmic scale), and its mean over Q from 2 to 10 1/Å at two temperatures (right). The speckle comes from sampling 100 vectors in each shell of Q.

These are the peaks of the mean spectrum at 20 K. A peak is a bin, 1.31 meV wide, that stands over three combined standard errors above the dip between it and any higher one. The search starts after the first bin that lies wholly above 0.1 THz, and at most the ten highest are listed.

| Energy (meV) | THz | S (fm² per meV and atom) | Standard error of S over ten batches of directions |
| --- | --- | --- | --- |
| 4.6 | 1.11 | 0.2077 | ±0.0060 |
| 8.5 | 2.06 | 0.2546 | ±0.0045 |
| 20.3 | 4.92 | 0.1322 | ±0.0011 |
| 26.9 | 6.51 | 0.0788 | ±0.0006 |
| 30.9 | 7.46 | 0.0752 | ±0.0010 |
| 34.8 | 8.41 | 0.0739 | ±0.0012 |
| 42.7 | 10.32 | 0.0554 | ±0.0005 |
| 46.6 | 11.27 | 0.0519 | ±0.0009 |
| 51.9 | 12.54 | 0.0305 | ±0.0008 |
| 55.8 | 13.49 | 0.0334 | ±0.0005 |

### Limits

As a test, six supercells were drawn from the harmonic phonons' own distribution of displacements, with zero-point motion. This is the rms force that the harmonic constants miss in them, as a share of the whole, at the first of 100, 300 and 600 K where it passes 40%. The test's supercell is smaller than the phonons', and has harmonic constants of its own. A large share need not shift an element's mean frequency much.

| T (K) | All atoms of S4 | N | F | Al | Dy |
| --- | --- | --- | --- | --- | --- |
| 600 | 37% | 24% | 43% | 30% | 42% |

The bars cover the sampling alone. Incoherent scattering, absorption, scattering by several phonons and the modes' widths are left out, as is which Q and E an instrument can reach. For F in S4 43% of the rms force isn't harmonic at 600 K, so that element's motion is rough from there. No separate long-range electric term is added to the phonons, so the splitting of longitudinal from transverse optical modes is missing at Γ and rough near it. Neutrons are strongly absorbed by natural Dy, and that absorption is left out.

## Powder patterns and thermal motion of polymorph S4

DFT here is VASP in r²SCAN+rVV10.

The phonons here are calculated in the learned interatomic potential that was used for the structure search.

A powder pattern is how a laboratory would recognise the phase. The lines' places follow from the cell by Bragg's law, λ = 2d sin θ, and their strengths from the structure factor F = Σ f·exp(−2π² g·U·g)·exp(2πi g·r), summed over the atoms. Here g is the reciprocal vector of length 1/d, r an atom's place, U its tensor of mean square displacements, and f its scattering strength. For X-rays f starts at the atomic number and falls with sin θ/λ, and for neutrons it's a fixed length, which doesn't grow with the atomic number. Both come from standard tables for neutral, natural atoms. The wavelength is set to λ = 1.5406 Å (copper Kα₁) throughout.

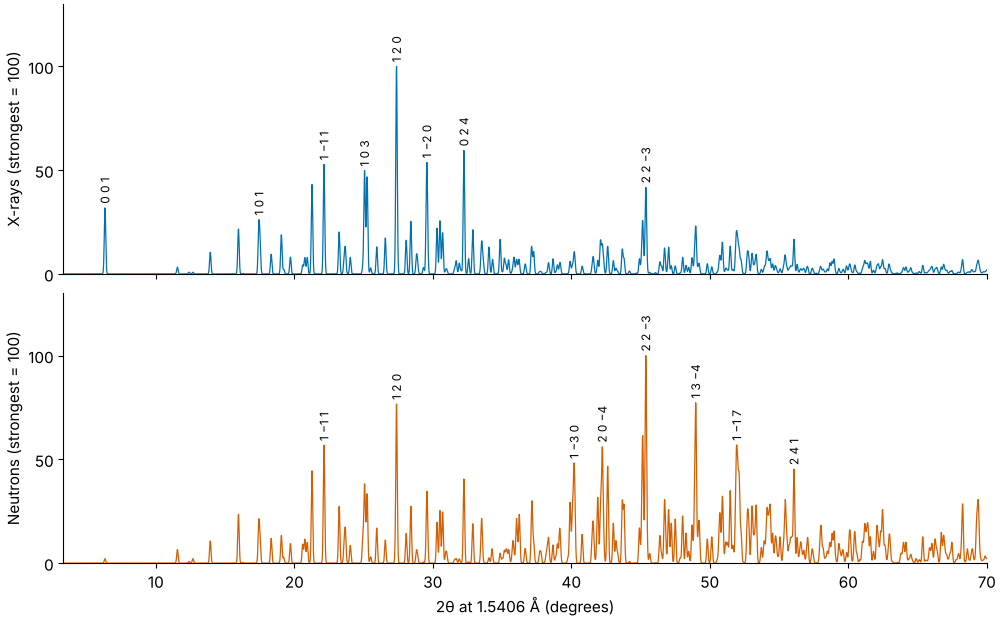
The calculated powder pattern of S4, for X-rays (top) and neutrons (bottom). Lines are given a full width of 0.12°, and some strong peaks are labelled, in the conventional cell of S4, by the reflection that adds the most at their top.

### Polymorph S4

DFT's static cell, in P1, has a = 5.442, b = 7.764 and c = 13.866 Å, with α = 81.4°, β = 88.9° and γ = 84.6°. The thermal strain comes from the learned potential's phonons in twelve strained cells. To first order it is the elastic compliance times Σ E·γ/V, where E is a mode's energy with its zero-point part, γ its Grüneisen tensor and V the volume. At 300 K that gives 0.34%, −0.20% and 1.61% along a, b and c. The cell then has a = 5.461, b = 7.748 and c = 14.090 Å, with α = 82.1°, β = 88.9° and γ = 85.3°, which is 2.0% larger in volume. The fractional coordinates are left as DFT's.

#### Thermal motion

An atom of mass m has U = Σ E·e·e*/(m·ω²), averaged over the mesh's wave vectors and summed over the branches, where E is a mode's energy with its zero-point part and e the atom's part of its eigenvector. These come from the learned potential's harmonic phonons, on a mesh of 12×8×4. A finite mesh misses a little of the longest waves' motion. At 300 K the distinct sites have the following, in Å², with B = 8π²U for the mean.

| Element and Wyckoff letter | x | y | z | Least U | Middle | Greatest | Mean U | B |
| --- | --- | --- | --- | --- | --- | --- | --- | --- |
| N a | 0.9948 | 0.5199 | 0.8982 | 0.0051 | 0.0059 | 0.0081 | 0.0064 | 0.50 |
| N a | 0.4892 | 0.4695 | 0.1309 | 0.0050 | 0.0059 | 0.0090 | 0.0066 | 0.52 |
| N a | 0.2908 | 0.1676 | 0.0335 | 0.0043 | 0.0069 | 0.0081 | 0.0064 | 0.51 |
| N a | 0.7888 | 0.1744 | 0.0044 | 0.0043 | 0.0074 | 0.0088 | 0.0068 | 0.54 |
| N a | 0.0016 | 0.7375 | 0.0715 | 0.0049 | 0.0061 | 0.0073 | 0.0061 | 0.48 |
| N a | 0.5044 | 0.7690 | 0.9513 | 0.0050 | 0.0062 | 0.0071 | 0.0061 | 0.48 |
| F a | 0.5575 | 0.1020 | 0.3876 | 0.0073 | 0.0152 | 0.0195 | 0.0140 | 1.10 |
| F a | 0.0964 | 0.6947 | 0.4837 | 0.0070 | 0.0126 | 0.0211 | 0.0135 | 1.07 |
| F a | 0.7898 | 0.2065 | 0.5301 | 0.0068 | 0.0173 | 0.0277 | 0.0173 | 1.36 |
| F a | 0.3082 | 0.3737 | 0.4928 | 0.0074 | 0.0158 | 0.0863 | 0.0365 | 2.88 |
| F a | 0.6309 | 0.6681 | 0.7251 | 0.0077 | 0.0091 | 0.0127 | 0.0098 | 0.78 |
| F a | 0.1480 | 0.5986 | 0.6877 | 0.0066 | 0.0100 | 0.0289 | 0.0152 | 1.20 |
| F a | 0.6931 | 0.9083 | 0.5663 | 0.0080 | 0.0093 | 0.0133 | 0.0102 | 0.81 |
| F a | 0.1118 | 0.2817 | 0.6573 | 0.0065 | 0.0255 | 0.0462 | 0.0261 | 2.06 |
| F a | 0.1266 | 0.2008 | 0.8467 | 0.0074 | 0.0091 | 0.0137 | 0.0101 | 0.80 |
| F a | 0.6308 | 0.1322 | 0.1937 | 0.0065 | 0.0103 | 0.0137 | 0.0102 | 0.81 |
| F a | 0.0284 | 0.2284 | 0.3820 | 0.0062 | 0.0078 | 0.0359 | 0.0167 | 1.32 |
| F a | 0.6332 | 0.4493 | 0.3390 | 0.0072 | 0.0081 | 0.0158 | 0.0104 | 0.82 |
| F a | 0.6364 | 0.1681 | 0.7425 | 0.0091 | 0.0132 | 0.0153 | 0.0125 | 0.99 |
| F a | 0.3112 | 0.9124 | 0.6986 | 0.0081 | 0.0109 | 0.0219 | 0.0136 | 1.08 |
| F a | 0.2225 | 0.9822 | 0.5167 | 0.0075 | 0.0086 | 0.0173 | 0.0111 | 0.88 |
| F a | 0.1068 | 0.5359 | 0.3160 | 0.0077 | 0.0092 | 0.0094 | 0.0088 | 0.69 |
| F a | 0.6416 | 0.7053 | 0.4449 | 0.0087 | 0.0115 | 0.0154 | 0.0119 | 0.94 |
| F a | 0.8432 | 0.8330 | 0.2758 | 0.0077 | 0.0114 | 0.0135 | 0.0109 | 0.86 |
| F a | 0.1833 | 0.0250 | 0.2780 | 0.0073 | 0.0101 | 0.0139 | 0.0105 | 0.83 |
| F a | 0.6707 | 0.4725 | 0.6015 | 0.0076 | 0.0084 | 0.0575 | 0.0245 | 1.94 |
| F a | 0.4402 | 0.8072 | 0.1536 | 0.0060 | 0.0119 | 0.0160 | 0.0113 | 0.89 |
| F a | 0.9547 | 0.8704 | 0.8672 | 0.0062 | 0.0136 | 0.0158 | 0.0119 | 0.94 |
| F a | 0.5040 | 0.4083 | 0.8417 | 0.0077 | 0.0110 | 0.0174 | 0.0120 | 0.95 |
| F a | 0.0031 | 0.3376 | 0.1879 | 0.0073 | 0.0119 | 0.0151 | 0.0115 | 0.90 |
| Al a | 0.8424 | 0.7012 | 0.9586 | 0.0044 | 0.0055 | 0.0063 | 0.0054 | 0.43 |
| Al a | 0.3396 | 0.6767 | 0.0662 | 0.0044 | 0.0055 | 0.0062 | 0.0054 | 0.42 |
| Al a | 0.0464 | 0.2953 | 0.9616 | 0.0049 | 0.0049 | 0.0078 | 0.0059 | 0.46 |
| Al a | 0.5459 | 0.2689 | 0.0770 | 0.0049 | 0.0052 | 0.0076 | 0.0059 | 0.46 |
| Dy a | 0.0242 | 0.0073 | 0.1271 | 0.0051 | 0.0061 | 0.0070 | 0.0061 | 0.48 |
| Dy a | 0.5253 | 0.0737 | 0.9123 | 0.0058 | 0.0064 | 0.0072 | 0.0064 | 0.51 |
| Dy a | 0.9089 | 0.9577 | 0.4075 | 0.0059 | 0.0068 | 0.0078 | 0.0068 | 0.54 |
| Dy a | 0.4155 | 0.7205 | 0.5801 | 0.0050 | 0.0056 | 0.0100 | 0.0069 | 0.54 |
| Dy a | 0.9064 | 0.4531 | 0.4587 | 0.0049 | 0.0063 | 0.0079 | 0.0064 | 0.50 |
| Dy a | 0.4437 | 0.1496 | 0.6030 | 0.0055 | 0.0071 | 0.0086 | 0.0070 | 0.56 |
| Dy a | 0.3005 | 0.6831 | 0.8311 | 0.0047 | 0.0050 | 0.0074 | 0.0057 | 0.45 |
| Dy a | 0.7946 | 0.5977 | 0.1974 | 0.0044 | 0.0049 | 0.0076 | 0.0057 | 0.45 |
| Dy a | 0.8642 | 0.4138 | 0.7581 | 0.0050 | 0.0055 | 0.0066 | 0.0057 | 0.45 |
| Dy a | 0.3464 | 0.2968 | 0.2773 | 0.0046 | 0.0059 | 0.0081 | 0.0062 | 0.49 |

| T (K) | Mean U of N | Mean U of F | Mean U of Al | Mean U of Dy |
| --- | --- | --- | --- | --- |
| 0 | 0.0028 | 0.0041 | 0.0020 | 0.0010 |
| 100 | 0.0035 | 0.0062 | 0.0027 | 0.0023 |
| 200 | 0.0049 | 0.0100 | 0.0041 | 0.0043 |
| 300 | 0.0064 | 0.0142 | 0.0056 | 0.0063 |
| 400 | 0.0081 | 0.0185 | 0.0073 | 0.0083 |
| 600 | 0.0116 | 0.0273 | 0.0106 | 0.0125 |
| 900 | 0.0170 | 0.0407 | 0.0157 | 0.0186 |

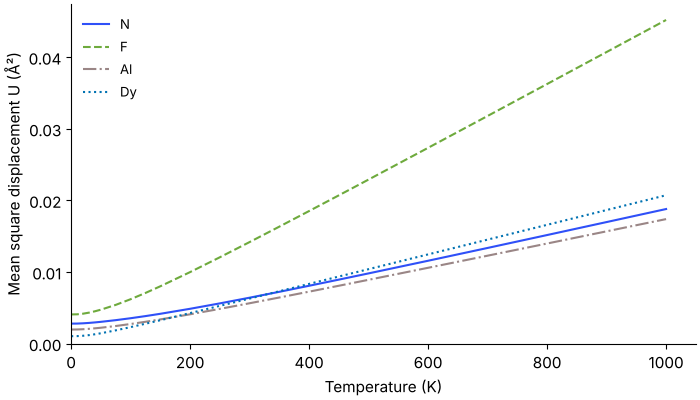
The harmonic mean square displacement along one direction in S4, averaged over directions and over each element's atoms. What remains at 0 K is zero-point motion.

#### The strongest X-ray line, worked through

For 1 2 0, d = 3.2536 Å, so 2θ = 27.39° and sin θ/λ = 0.1537 per Å. Each element's sum is over its atoms in the calculated cell of 44, and holds their phases and thermal factors.

| Element | f (electrons) | Sum, real part | Imaginary part |
| --- | --- | --- | --- |
| N | 5.33 | −0.002 | 1.098 |
| F | 7.50 | −1.343 | 1.635 |
| Al | 9.98 | −0.105 | −0.192 |
| Dy | 58.16 | 2.953 | −6.396 |

Adding f times each sum gives |F| = 390.4 electrons. The line's strength is |F|² times the number of equivalent reflections, 2, times the Lorentz and polarisation factor (1 + cos²2θ)/(sin²θ·cos θ) = 32.8. Neutrons have the same form without the factor 1 + cos²2θ.

#### Lines

From 2θ = 3.1° to 70°, 456 distinct reflections reach 1% of the strongest for X-rays or for neutrons. These are the 150 strongest. Reflections that overlap are listed apart.

| h k l | d (Å) | 2θ (°) | Equivalents | X-ray F (electrons) | X-ray strength (strongest = 100) | Neutron F (fm) | Neutron strength (strongest = 100) |
| --- | --- | --- | --- | --- | --- | --- | --- |
| 0 0 1 | 13.9556 | 6.33 | 2 | 65.7 | 56.4 | 5.1 | 4.1 |
| 0 1 −1 | 6.3522 | 13.93 | 2 | 83.5 | 18.5 | 24.9 | 20.2 |
| 0 1 2 | 5.5470 | 15.96 | 2 | 137.8 | 38.2 | 42.3 | 44.5 |
| 1 0 1 | 5.0834 | 17.43 | 2 | 151.7 | 38.7 | 40.8 | 34.8 |
| 1 0 −1 | 5.0579 | 17.52 | 2 | 125.1 | 26.1 | 31.2 | 20.2 |
| 0 1 −2 | 4.8366 | 18.33 | 2 | 105.3 | 16.8 | 34.4 | 22.5 |
| 0 0 3 | 4.6519 | 19.06 | 2 | 154.4 | 33.4 | 37.8 | 25.2 |
| 1 1 1 | 4.4991 | 19.72 | 2 | 104.8 | 14.3 | 32.9 | 17.8 |
| 1 0 2 | 4.3070 | 20.61 | 2 | 79.0 | 7.4 | 33.5 | 16.9 |
| 0 1 3 | 4.2405 | 20.93 | 2 | 110.1 | 14.0 | 35.8 | 18.7 |
| −1 1 1 | 4.1727 | 21.28 | 2 | 261.6 | 76.3 | 77.0 | 84.1 |
| 1 −1 1 | 4.0107 | 22.15 | 2 | 289.5 | 86.0 | 87.3 | 100.0 |
| 0 2 0 | 3.8251 | 23.24 | 2 | 95.2 | 8.4 | 35.7 | 15.3 |
| 0 2 1 | 3.8248 | 23.24 | 2 | 172.0 | 27.4 | 55.2 | 36.4 |
| −1 1 2 | 3.7670 | 23.60 | 2 | 119.0 | 12.7 | 37.1 | 16.0 |
| 0 1 −3 | 3.7534 | 23.69 | 2 | 148.4 | 19.6 | 49.5 | 28.3 |
| 1 1 −2 | 3.6991 | 24.04 | 2 | 127.7 | 14.1 | 38.0 | 16.2 |
| 1 0 3 | 3.5492 | 25.07 | 2 | 328.6 | 85.4 | 80.9 | 67.7 |
| 1 0 −3 | 3.5233 | 25.26 | 2 | 322.8 | 81.2 | 77.3 | 60.9 |
| 1 1 3 | 3.4307 | 25.95 | 2 | 177.2 | 23.1 | 57.4 | 31.9 |
| 0 1 4 | 3.3522 | 26.57 | 2 | 209.3 | 30.7 | 47.7 | 21.0 |
| 1 2 1 | 3.2568 | 27.36 | 2 | 356.3 | 83.5 | 86.2 | 64.9 |
| 1 2 0 | 3.2536 | 27.39 | 2 | 390.4 | 100.0 | 98.6 | 84.8 |
| 0 2 3 | 3.1753 | 28.08 | 2 | 165.2 | 17.0 | 41.3 | 14.2 |
| 1 1 −3 | 3.1387 | 28.41 | 2 | 271.7 | 44.8 | 79.8 | 51.9 |
| 0 1 −4 | 3.0222 | 29.53 | 2 | 238.6 | 31.8 | 35.2 | 9.4 |
| 1 −2 0 | 3.0186 | 29.57 | 2 | 258.9 | 37.4 | 65.1 | 32.0 |
| −1 2 1 | 3.0158 | 29.60 | 2 | 261.8 | 38.1 | 62.8 | 29.7 |
| 1 0 4 | 2.9472 | 30.30 | 2 | 272.0 | 39.1 | 71.8 | 37.1 |
| 1 0 −4 | 2.9273 | 30.51 | 2 | 295.1 | 45.4 | 82.0 | 47.9 |
| 1 1 4 | 2.9093 | 30.71 | 2 | 261.5 | 35.2 | 81.4 | 46.5 |
| 0 2 −3 | 2.7743 | 32.24 | 2 | 327.6 | 49.7 | 69.3 | 30.8 |
| 0 2 4 | 2.7735 | 32.25 | 2 | 348.2 | 56.1 | 84.9 | 46.2 |
| 2 0 0 | 2.7213 | 32.89 | 2 | 291.6 | 37.7 | 76.2 | 35.9 |
| 1 1 −4 | 2.6706 | 33.53 | 2 | 180.3 | 13.8 | 74.4 | 33.1 |
| 2 1 0 | 2.6308 | 34.05 | 2 | 235.8 | 22.9 | 29.0 | 4.9 |
| 0 3 1 | 2.5715 | 34.86 | 2 | 274.7 | 29.5 | 40.6 | 9.1 |
| 1 0 5 | 2.4911 | 36.02 | 2 | 140.4 | 7.2 | 72.1 | 27.2 |
| 1 1 5 | 2.4876 | 36.08 | 2 | 139.3 | 7.0 | 59.9 | 18.7 |
| 1 0 −5 | 2.4761 | 36.25 | 2 | 116.8 | 4.9 | 82.3 | 35.0 |
| −1 1 5 | 2.4169 | 37.17 | 2 | 59.0 | 1.2 | 59.9 | 17.7 |
| −1 2 4 | 2.4099 | 37.28 | 2 | 235.5 | 18.7 | 60.6 | 18.0 |
| 2 1 3 | 2.3451 | 38.35 | 2 | 169.8 | 9.1 | 67.8 | 21.5 |
| 2 2 1 | 2.3080 | 38.99 | 2 | 156.4 | 7.5 | 59.4 | 16.0 |
| 1 1 −5 | 2.2991 | 39.15 | 2 | 118.5 | 4.3 | 65.6 | 19.4 |
| 1 2 5 | 2.2574 | 39.90 | 2 | 174.8 | 8.9 | 100.8 | 44.1 |
| 1 2 −4 | 2.2479 | 40.08 | 2 | 137.9 | 5.5 | 100.8 | 43.8 |
| 1 −3 0 | 2.2417 | 40.20 | 2 | 204.6 | 11.9 | 111.8 | 53.6 |
| 2 1 −3 | 2.2385 | 40.25 | 2 | 164.1 | 7.7 | 91.2 | 35.6 |
| −1 3 2 | 2.2110 | 40.78 | 2 | 148.7 | 6.1 | 78.9 | 26.0 |
| 1 −2 4 | 2.1739 | 41.51 | 2 | 109.3 | 3.2 | 62.8 | 16.0 |
| 1 3 −2 | 2.1699 | 41.59 | 2 | 139.9 | 5.2 | 63.8 | 16.4 |
| 2 0 4 | 2.1535 | 41.92 | 2 | 185.5 | 8.9 | 108.4 | 46.8 |
| 1 0 6 | 2.1446 | 42.10 | 2 | 160.7 | 6.6 | 67.8 | 18.1 |
| 2 2 3 | 2.1429 | 42.14 | 2 | 209.0 | 11.2 | 83.7 | 27.6 |
| 2 −2 0 | 2.1385 | 42.23 | 2 | 149.8 | 5.7 | 68.5 | 18.4 |
| 2 0 −4 | 2.1381 | 42.23 | 2 | 232.3 | 13.8 | 127.3 | 63.6 |
| −2 2 1 | 2.1366 | 42.27 | 2 | 115.2 | 3.4 | 70.2 | 19.3 |
| 2 2 −2 | 2.1336 | 42.33 | 2 | 148.9 | 5.6 | 62.9 | 15.5 |
| 0 2 −5 | 2.1208 | 42.59 | 2 | 163.9 | 6.7 | 77.6 | 23.3 |
| −1 3 3 | 2.1189 | 42.64 | 2 | 224.6 | 12.6 | 114.8 | 50.8 |
| 1 3 4 | 2.1002 | 43.03 | 2 | 215.0 | 11.3 | 97.8 | 36.3 |
| 2 −2 1 | 2.0918 | 43.21 | 2 | 139.1 | 4.7 | 72.4 | 19.8 |
| −2 1 4 | 2.0706 | 43.68 | 2 | 295.2 | 20.6 | 121.8 | 54.9 |
| 1 −3 2 | 2.0650 | 43.81 | 2 | 231.6 | 12.6 | 117.2 | 50.6 |
| 1 3 −3 | 2.0165 | 44.92 | 2 | 240.3 | 12.8 | 94.9 | 31.8 |
| 2 2 4 | 2.0073 | 45.13 | 2 | 358.2 | 28.2 | 144.2 | 72.7 |
| 2 −2 2 | 2.0054 | 45.18 | 2 | 292.7 | 18.8 | 115.0 | 46.1 |
| 2 −1 4 | 1.9976 | 45.36 | 2 | 264.8 | 15.3 | 116.7 | 47.2 |
| −2 2 3 | 1.9973 | 45.37 | 2 | 285.8 | 17.8 | 113.0 | 44.2 |
| 0 1 7 | 1.9970 | 45.38 | 2 | 167.1 | 6.1 | 67.7 | 15.8 |
| 2 2 −3 | 1.9966 | 45.39 | 2 | 380.3 | 31.4 | 145.4 | 73.2 |
| 2 0 5 | 1.9557 | 46.39 | 2 | 220.7 | 10.1 | 86.2 | 24.7 |
| 1 3 5 | 1.9425 | 46.73 | 2 | 272.6 | 15.1 | 106.9 | 37.6 |
| 0 4 1 | 1.9307 | 47.03 | 2 | 326.8 | 21.4 | 117.3 | 44.8 |
| 2 3 2 | 1.9235 | 47.21 | 2 | 188.1 | 7.0 | 105.9 | 36.3 |
| 0 4 0 | 1.9126 | 47.50 | 2 | 145.1 | 4.1 | 82.2 | 21.6 |
| 0 4 2 | 1.9124 | 47.51 | 2 | 117.0 | 2.7 | 76.3 | 18.6 |
| 1 1 7 | 1.8921 | 48.05 | 2 | 221.6 | 9.4 | 86.7 | 23.6 |
| −2 2 4 | 1.8835 | 48.28 | 2 | 197.4 | 7.4 | 93.7 | 27.3 |
| 0 1 −7 | 1.8679 | 48.71 | 2 | 159.7 | 4.7 | 74.0 | 16.8 |
| 1 0 −7 | 1.8675 | 48.72 | 2 | 206.8 | 7.9 | 70.9 | 15.4 |
| 0 4 3 | 1.8607 | 48.91 | 2 | 218.6 | 8.8 | 96.1 | 28.1 |
| 2 2 5 | 1.8605 | 48.92 | 2 | 133.4 | 3.3 | 72.2 | 15.9 |
| −1 1 7 | 1.8579 | 48.99 | 2 | 285.3 | 14.9 | 127.3 | 49.2 |
| 1 3 −4 | 1.8577 | 48.99 | 2 | 255.3 | 11.9 | 138.1 | 57.9 |
| −1 3 5 | 1.8573 | 49.01 | 2 | 228.3 | 9.5 | 84.0 | 21.4 |
| 1 4 2 | 1.8521 | 49.15 | 2 | 151.1 | 4.1 | 74.7 | 16.8 |
| 0 3 6 | 1.8490 | 49.24 | 2 | 153.9 | 4.3 | 78.5 | 18.6 |
| 2 −1 5 | 1.8289 | 49.82 | 2 | 223.0 | 8.7 | 86.1 | 21.9 |
| 2 3 −2 | 1.8179 | 50.14 | 2 | 187.2 | 6.1 | 90.4 | 23.9 |
| 1 2 7 | 1.7995 | 50.69 | 2 | 229.4 | 8.9 | 99.1 | 28.2 |
| −2 3 1 | 1.7973 | 50.76 | 2 | 223.1 | 8.4 | 93.1 | 24.8 |
| 1 −3 4 | 1.7928 | 50.89 | 2 | 278.7 | 13.0 | 76.3 | 16.6 |
| 1 2 −6 | 1.7925 | 50.90 | 2 | 220.5 | 8.1 | 91.9 | 24.1 |
| 2 3 4 | 1.7796 | 51.30 | 2 | 134.1 | 3.0 | 78.3 | 17.3 |
| 2 0 6 | 1.7746 | 51.45 | 2 | 220.6 | 8.0 | 89.8 | 22.6 |
| 1 1 −7 | 1.7735 | 51.49 | 2 | 282.2 | 13.0 | 114.8 | 36.8 |
| 2 0 −6 | 1.7616 | 51.86 | 2 | 228.9 | 8.4 | 91.6 | 23.2 |
| 1 −1 7 | 1.7600 | 51.91 | 2 | 275.0 | 12.1 | 112.0 | 34.6 |
| 3 0 2 | 1.7590 | 51.94 | 2 | 260.3 | 10.8 | 93.7 | 24.2 |
| −2 2 5 | 1.7586 | 51.96 | 2 | 156.2 | 3.9 | 75.8 | 15.8 |
| 3 1 2 | 1.7576 | 51.99 | 2 | 167.4 | 4.5 | 77.3 | 16.4 |
| 1 −2 6 | 1.7564 | 52.03 | 2 | 260.1 | 10.8 | 115.7 | 36.8 |
| 0 1 8 | 1.7536 | 52.12 | 2 | 284.3 | 12.8 | 140.8 | 54.4 |
| 3 0 −2 | 1.7526 | 52.15 | 2 | 206.3 | 6.8 | 82.7 | 18.8 |
| −1 2 7 | 1.7492 | 52.26 | 2 | 269.6 | 11.5 | 99.3 | 26.9 |
| 1 4 4 | 1.7349 | 52.72 | 2 | 309.0 | 14.8 | 117.0 | 36.8 |
| 1 4 −2 | 1.7322 | 52.81 | 2 | 286.3 | 12.6 | 109.8 | 32.3 |
| 3 1 −2 | 1.7244 | 53.07 | 2 | 185.7 | 5.3 | 90.7 | 21.9 |
| 1 −4 1 | 1.7211 | 53.18 | 2 | 175.5 | 4.7 | 79.5 | 16.8 |
| 3 −1 1 | 1.7163 | 53.34 | 2 | 243.6 | 8.9 | 106.2 | 29.8 |
| 2 2 6 | 1.7153 | 53.37 | 2 | 220.7 | 7.3 | 92.6 | 22.6 |
| 3 0 3 | 1.6945 | 54.08 | 2 | 196.2 | 5.6 | 78.3 | 15.8 |
| 3 2 1 | 1.6935 | 54.11 | 2 | 223.4 | 7.3 | 80.3 | 16.6 |
| 3 2 0 | 1.6921 | 54.16 | 2 | 266.7 | 10.3 | 102.9 | 27.3 |
| 0 4 −3 | 1.6895 | 54.25 | 2 | 163.0 | 3.8 | 80.8 | 16.8 |
| 0 4 5 | 1.6891 | 54.26 | 2 | 173.3 | 4.4 | 83.2 | 17.8 |
| 0 3 7 | 1.6865 | 54.35 | 2 | 204.0 | 6.0 | 109.8 | 30.9 |
| 3 0 −3 | 1.6860 | 54.37 | 2 | 208.1 | 6.2 | 83.2 | 17.7 |
| 1 1 8 | 1.6817 | 54.52 | 2 | 157.6 | 3.6 | 79.9 | 16.3 |
| 3 −1 2 | 1.6740 | 54.80 | 2 | 153.0 | 3.3 | 78.2 | 15.4 |
| 3 2 −1 | 1.6664 | 55.07 | 2 | 159.3 | 3.6 | 95.8 | 23.0 |
| 1 −3 5 | 1.6556 | 55.45 | 2 | 164.5 | 3.7 | 93.7 | 21.8 |
| 3 1 −3 | 1.6549 | 55.48 | 2 | 146.0 | 2.9 | 81.8 | 16.6 |
| 0 1 −8 | 1.6525 | 55.57 | 2 | 190.5 | 5.0 | 86.6 | 18.5 |
| 1 4 −3 | 1.6453 | 55.83 | 2 | 208.2 | 5.9 | 89.4 | 19.6 |
| 2 −2 5 | 1.6425 | 55.94 | 2 | 199.9 | 5.4 | 90.4 | 20.0 |
| 2 4 1 | 1.6388 | 56.07 | 2 | 416.3 | 23.3 | 161.8 | 63.8 |
| −3 1 3 | 1.6381 | 56.10 | 2 | 214.3 | 6.2 | 98.0 | 23.4 |
| −2 2 6 | 1.6328 | 56.30 | 2 | 230.4 | 7.1 | 95.3 | 22.0 |
| 0 4 −4 | 1.5880 | 58.03 | 2 | 129.9 | 2.1 | 87.0 | 17.5 |
| −3 2 2 | 1.5683 | 58.83 | 2 | 264.2 | 8.4 | 86.4 | 16.9 |
| 1 3 −6 | 1.5652 | 58.96 | 2 | 275.8 | 9.1 | 91.0 | 18.6 |
| 3 2 −3 | 1.5568 | 59.31 | 2 | 197.0 | 4.6 | 87.4 | 17.1 |
| 3 3 0 | 1.5371 | 60.15 | 2 | 186.9 | 4.0 | 88.3 | 17.0 |
| 3 3 2 | 1.5299 | 60.46 | 2 | 203.3 | 4.7 | 85.1 | 15.7 |
| 1 5 2 | 1.5139 | 61.17 | 2 | 237.1 | 6.2 | 90.9 | 17.6 |
| 2 −4 0 | 1.5093 | 61.38 | 2 | 213.9 | 5.0 | 97.9 | 20.3 |
| −2 4 2 | 1.5079 | 61.44 | 2 | 203.5 | 4.5 | 100.2 | 21.3 |
| 1 5 0 | 1.5044 | 61.60 | 2 | 229.1 | 5.7 | 85.1 | 15.3 |
| 1 0 9 | 1.4942 | 62.06 | 2 | 242.3 | 6.3 | 120.8 | 30.4 |
| 1 0 −9 | 1.4884 | 62.34 | 2 | 228.7 | 5.5 | 108.4 | 24.4 |
| 0 4 7 | 1.4854 | 62.48 | 2 | 234.9 | 5.8 | 102.2 | 21.6 |
| 0 5 5 | 1.4264 | 65.37 | 2 | 247.2 | 5.8 | 102.3 | 20.3 |
| −2 2 8 | 1.4011 | 66.70 | 2 | 244.1 | 5.5 | 114.7 | 24.8 |
| 0 2 −9 | 1.3731 | 68.25 | 2 | 202.2 | 3.6 | 103.8 | 19.6 |
| 0 2 10 | 1.3729 | 68.26 | 2 | 248.9 | 5.4 | 121.2 | 26.8 |
| 4 0 1 | 1.3552 | 69.28 | 2 | 230.1 | 4.5 | 118.1 | 24.9 |
| 4 0 −1 | 1.3532 | 69.39 | 2 | 265.3 | 5.9 | 139.3 | 34.6 |

### Limits

As a test, six supercells were drawn from the harmonic phonons' own distribution of displacements, with zero-point motion. This is the rms force that the harmonic constants miss in them, as a share of the whole, at the first of 100, 300 and 600 K where it passes 40%. The test's supercell is smaller than the phonons', and has harmonic constants of its own. A large share need not shift an element's mean frequency much.

| T (K) | All atoms of S4 | N | F | Al | Dy |
| --- | --- | --- | --- | --- | --- |
| 600 | 37% | 24% | 43% | 30% | 42% |

Texture, absorption, anomalous scattering and diffuse scattering are left out. Neutrons are strongly absorbed by natural Dy, and that absorption is left out. For F in S4 43% of the rms force isn't harmonic at 600 K, so that element's motion is rough from there. No separate long-range electric term is added to the phonons, so the splitting of longitudinal from transverse optical modes is missing at Γ and rough near it.

## Local structure and the atoms' vibrations of polymorph S4

The phonons here are calculated in the learned interatomic potential that was used for the structure search.

Total scattering and X-ray absorption fine structure see distances between atoms, blurred by vibration. Neighbours tend to move together, so the blur is less than their separate motions would give. For two atoms joined by the unit vector d, the mean square relative displacement is σ² = d·U₁·d + d·U₂·d − 2⟨(d·u₁)(d·u₂)⟩, where U is an atom's own mean square displacement and the last term is summed over all the phonons with their phases.

### Polymorph S4

The phonons are the learned potential's, from a supercell of 3300 atoms and a mesh of 12×8×4 wave vectors. Distances are those of its static structure, with no thermal expansion.

#### Near contacts

Each row is a set of contacts that symmetry makes equal, in the first shell of its two elements. Two elements are listed if their shortest distance is within 1.25 times the larger of their nearest-neighbour distances. A shell ends at the widest gap in their distances that begins within 1.35 times the shortest. σ² is in Å². The last column is the share of the two atoms' separate motion at 300 K that their moving together removes.

| Pair | Length (Å) | In the primitive cell | σ² at 20 K | σ² at 100 K | σ² at 200 K | σ² at 300 K | σ² at 450 K | σ² at 600 K | Correlation |
| --- | --- | --- | --- | --- | --- | --- | --- | --- | --- |
| Al–N | 1.809 | 1 | 0.0024 | 0.0024 | 0.0024 | 0.0026 | 0.0030 | 0.0035 | 74% |
| Al–N | 1.810 | 1 | 0.0024 | 0.0024 | 0.0025 | 0.0026 | 0.0030 | 0.0035 | 77% |
| Al–N | 1.819 | 1 | 0.0024 | 0.0024 | 0.0025 | 0.0027 | 0.0031 | 0.0037 | 74% |
| Al–N | 1.819 | 1 | 0.0024 | 0.0025 | 0.0025 | 0.0027 | 0.0031 | 0.0037 | 77% |
| Al–N | 1.830 | 1 | 0.0024 | 0.0024 | 0.0025 | 0.0027 | 0.0032 | 0.0037 | 75% |
| Al–N | 1.834 | 1 | 0.0024 | 0.0025 | 0.0026 | 0.0028 | 0.0032 | 0.0038 | 74% |
| Al–N | 1.851 | 1 | 0.0026 | 0.0026 | 0.0027 | 0.0029 | 0.0034 | 0.0041 | 72% |
| Al–N | 1.866 | 1 | 0.0027 | 0.0027 | 0.0028 | 0.0031 | 0.0036 | 0.0043 | 68% |
| Al–N | 1.871 | 1 | 0.0027 | 0.0027 | 0.0029 | 0.0031 | 0.0037 | 0.0045 | 70% |
| Al–N | 1.874 | 1 | 0.0028 | 0.0028 | 0.0029 | 0.0031 | 0.0037 | 0.0045 | 68% |
| Al–N | 1.882 | 1 | 0.0028 | 0.0029 | 0.0030 | 0.0033 | 0.0039 | 0.0048 | 72% |
| Al–N | 1.899 | 1 | 0.0030 | 0.0030 | 0.0032 | 0.0035 | 0.0043 | 0.0052 | 71% |
| Dy–N | 2.217 | 1 | 0.0026 | 0.0027 | 0.0031 | 0.0037 | 0.0048 | 0.0060 | 72% |
| Dy–N | 2.246 | 1 | 0.0027 | 0.0028 | 0.0032 | 0.0039 | 0.0051 | 0.0064 | 66% |
| Dy–N | 2.260 | 1 | 0.0028 | 0.0029 | 0.0034 | 0.0041 | 0.0053 | 0.0068 | 64% |
| Dy–N | 2.263 | 1 | 0.0030 | 0.0032 | 0.0038 | 0.0047 | 0.0064 | 0.0081 | 67% |
| Dy–N | 2.279 | 1 | 0.0028 | 0.0030 | 0.0036 | 0.0044 | 0.0059 | 0.0075 | 62% |
| Dy–N | 2.289 | 1 | 0.0029 | 0.0031 | 0.0036 | 0.0044 | 0.0059 | 0.0075 | 59% |
| Dy–N | 2.293 | 1 | 0.0029 | 0.0031 | 0.0037 | 0.0045 | 0.0060 | 0.0076 | 58% |
| Dy–N | 2.314 | 1 | 0.0032 | 0.0034 | 0.0042 | 0.0053 | 0.0072 | 0.0092 | 63% |
| Dy–N | 2.374 | 1 | 0.0034 | 0.0037 | 0.0046 | 0.0059 | 0.0081 | 0.0104 | 56% |
| Dy–N | 2.386 | 1 | 0.0035 | 0.0038 | 0.0048 | 0.0062 | 0.0085 | 0.0109 | 54% |
| Dy–N | 2.390 | 1 | 0.0036 | 0.0040 | 0.0053 | 0.0068 | 0.0095 | 0.0123 | 50% |
| Dy–N | 2.431 | 1 | 0.0039 | 0.0045 | 0.0061 | 0.0082 | 0.0114 | 0.0149 | 51% |
| Al–F | 1.808 | 1 | 0.0029 | 0.0029 | 0.0032 | 0.0036 | 0.0045 | 0.0056 | 71% |
| Al–F | 1.812 | 1 | 0.0030 | 0.0030 | 0.0032 | 0.0037 | 0.0047 | 0.0058 | 71% |
| Al–F | 1.825 | 1 | 0.0031 | 0.0032 | 0.0035 | 0.0040 | 0.0052 | 0.0064 | 75% |
| Al–F | 1.864 | 1 | 0.0035 | 0.0036 | 0.0041 | 0.0050 | 0.0066 | 0.0084 | 70% |
| Dy–F | 2.139 | 1 | 0.0025 | 0.0026 | 0.0030 | 0.0037 | 0.0049 | 0.0063 | 77% |
| Dy–F | 2.175 | 1 | 0.0026 | 0.0028 | 0.0034 | 0.0043 | 0.0058 | 0.0075 | 71% |
| Dy–F | 2.181 | 1 | 0.0025 | 0.0027 | 0.0032 | 0.0040 | 0.0054 | 0.0070 | 72% |
| Dy–F | 2.185 | 1 | 0.0026 | 0.0028 | 0.0034 | 0.0042 | 0.0057 | 0.0073 | 79% |
| Dy–F | 2.199 | 1 | 0.0027 | 0.0029 | 0.0035 | 0.0044 | 0.0060 | 0.0077 | 73% |
| Dy–F | 2.222 | 1 | 0.0026 | 0.0029 | 0.0036 | 0.0046 | 0.0063 | 0.0081 | 63% |
| Dy–F | 2.233 | 1 | 0.0027 | 0.0028 | 0.0035 | 0.0044 | 0.0060 | 0.0078 | 63% |
| Dy–F | 2.235 | 1 | 0.0030 | 0.0033 | 0.0041 | 0.0053 | 0.0074 | 0.0096 | 63% |
| Dy–F | 2.236 | 1 | 0.0030 | 0.0032 | 0.0039 | 0.0050 | 0.0069 | 0.0089 | 63% |
| Dy–F | 2.242 | 1 | 0.0028 | 0.0030 | 0.0038 | 0.0049 | 0.0067 | 0.0087 | 67% |
| Dy–F | 2.244 | 1 | 0.0028 | 0.0030 | 0.0037 | 0.0048 | 0.0066 | 0.0084 | 67% |
| Dy–F | 2.249 | 1 | 0.0029 | 0.0030 | 0.0037 | 0.0047 | 0.0064 | 0.0083 | 60% |
| Dy–F | 2.250 | 1 | 0.0033 | 0.0036 | 0.0047 | 0.0061 | 0.0085 | 0.0111 | 67% |
| Dy–F | 2.259 | 1 | 0.0030 | 0.0036 | 0.0048 | 0.0064 | 0.0090 | 0.0118 | 63% |
| Dy–F | 2.261 | 1 | 0.0030 | 0.0033 | 0.0041 | 0.0054 | 0.0074 | 0.0096 | 65% |
| Dy–F | 2.262 | 1 | 0.0033 | 0.0036 | 0.0047 | 0.0062 | 0.0087 | 0.0113 | 61% |
| Dy–F | 2.265 | 1 | 0.0033 | 0.0037 | 0.0050 | 0.0066 | 0.0093 | 0.0121 | 66% |
| Dy–F | 2.270 | 1 | 0.0030 | 0.0032 | 0.0041 | 0.0053 | 0.0073 | 0.0095 | 71% |
| Dy–F | 2.270 | 1 | 0.0031 | 0.0034 | 0.0044 | 0.0057 | 0.0080 | 0.0104 | 69% |
| Dy–F | 2.270 | 1 | 0.0032 | 0.0035 | 0.0045 | 0.0058 | 0.0081 | 0.0105 | 55% |
| Dy–F | 2.271 | 1 | 0.0035 | 0.0038 | 0.0050 | 0.0066 | 0.0093 | 0.0121 | 62% |
| Dy–F | 2.282 | 1 | 0.0032 | 0.0036 | 0.0048 | 0.0063 | 0.0088 | 0.0115 | 55% |
| Dy–F | 2.285 | 1 | 0.0032 | 0.0035 | 0.0045 | 0.0060 | 0.0083 | 0.0108 | 61% |
| Dy–F | 2.285 | 1 | 0.0034 | 0.0036 | 0.0046 | 0.0060 | 0.0084 | 0.0109 | 60% |
| Dy–F | 2.289 | 1 | 0.0036 | 0.0041 | 0.0055 | 0.0074 | 0.0105 | 0.0137 | 55% |
| Dy–F | 2.298 | 1 | 0.0030 | 0.0034 | 0.0044 | 0.0057 | 0.0080 | 0.0103 | 67% |
| Dy–F | 2.302 | 1 | 0.0033 | 0.0036 | 0.0047 | 0.0062 | 0.0087 | 0.0114 | 59% |
| Dy–F | 2.305 | 1 | 0.0032 | 0.0035 | 0.0046 | 0.0060 | 0.0084 | 0.0109 | 55% |
| Dy–F | 2.307 | 1 | 0.0032 | 0.0035 | 0.0045 | 0.0059 | 0.0083 | 0.0107 | 57% |
| Dy–F | 2.308 | 1 | 0.0034 | 0.0037 | 0.0049 | 0.0065 | 0.0091 | 0.0118 | 60% |
| Dy–F | 2.310 | 1 | 0.0031 | 0.0034 | 0.0044 | 0.0058 | 0.0081 | 0.0105 | 59% |
| Dy–F | 2.311 | 1 | 0.0034 | 0.0038 | 0.0051 | 0.0068 | 0.0096 | 0.0125 | 52% |
| Dy–F | 2.312 | 1 | 0.0035 | 0.0042 | 0.0059 | 0.0080 | 0.0114 | 0.0149 | 61% |
| Dy–F | 2.313 | 1 | 0.0036 | 0.0040 | 0.0055 | 0.0073 | 0.0103 | 0.0134 | 57% |
| Dy–F | 2.314 | 1 | 0.0034 | 0.0038 | 0.0050 | 0.0066 | 0.0092 | 0.0120 | 57% |
| Dy–F | 2.316 | 1 | 0.0031 | 0.0035 | 0.0046 | 0.0060 | 0.0084 | 0.0109 | 55% |
| Dy–F | 2.318 | 1 | 0.0039 | 0.0044 | 0.0061 | 0.0082 | 0.0117 | 0.0153 | 55% |
| Dy–F | 2.325 | 1 | 0.0036 | 0.0040 | 0.0053 | 0.0071 | 0.0100 | 0.0131 | 59% |
| Dy–F | 2.325 | 1 | 0.0034 | 0.0036 | 0.0046 | 0.0060 | 0.0084 | 0.0109 | 55% |
| Dy–F | 2.328 | 1 | 0.0035 | 0.0042 | 0.0058 | 0.0078 | 0.0111 | 0.0145 | 54% |
| Dy–F | 2.330 | 1 | 0.0037 | 0.0041 | 0.0056 | 0.0075 | 0.0107 | 0.0139 | 50% |
| Dy–F | 2.340 | 1 | 0.0039 | 0.0047 | 0.0068 | 0.0093 | 0.0133 | 0.0175 | 46% |
| Dy–F | 2.340 | 1 | 0.0041 | 0.0058 | 0.0091 | 0.0127 | 0.0185 | 0.0243 | 42% |
| Dy–F | 2.351 | 1 | 0.0035 | 0.0041 | 0.0056 | 0.0076 | 0.0108 | 0.0140 | 50% |
| Dy–F | 2.365 | 1 | 0.0039 | 0.0045 | 0.0064 | 0.0088 | 0.0125 | 0.0164 | 40% |
| Dy–F | 2.371 | 1 | 0.0046 | 0.0056 | 0.0084 | 0.0117 | 0.0169 | 0.0223 | 34% |
| Dy–F | 2.372 | 1 | 0.0035 | 0.0041 | 0.0058 | 0.0078 | 0.0111 | 0.0145 | 48% |
| Dy–F | 2.376 | 1 | 0.0038 | 0.0043 | 0.0059 | 0.0079 | 0.0112 | 0.0146 | 43% |
| Dy–F | 2.379 | 1 | 0.0038 | 0.0043 | 0.0060 | 0.0081 | 0.0115 | 0.0150 | 49% |
| Dy–F | 2.383 | 1 | 0.0047 | 0.0055 | 0.0080 | 0.0111 | 0.0160 | 0.0210 | 47% |
| Dy–F | 2.395 | 1 | 0.0039 | 0.0050 | 0.0074 | 0.0103 | 0.0148 | 0.0194 | 41% |
| Dy–F | 2.415 | 1 | 0.0049 | 0.0062 | 0.0095 | 0.0133 | 0.0194 | 0.0255 | 47% |
| Dy–F | 2.433 | 1 | 0.0047 | 0.0057 | 0.0085 | 0.0119 | 0.0172 | 0.0227 | 36% |
| Dy–F | 2.450 | 1 | 0.0050 | 0.0061 | 0.0093 | 0.0130 | 0.0188 | 0.0248 | 31% |
| Dy–F | 2.453 | 1 | 0.0044 | 0.0054 | 0.0081 | 0.0113 | 0.0163 | 0.0214 | 37% |
| Dy–F | 2.457 | 1 | 0.0045 | 0.0054 | 0.0080 | 0.0110 | 0.0159 | 0.0209 | 39% |
| Dy–F | 2.480 | 1 | 0.0049 | 0.0063 | 0.0098 | 0.0137 | 0.0200 | 0.0263 | 26% |
| Dy–F | 2.511 | 1 | 0.0052 | 0.0066 | 0.0102 | 0.0143 | 0.0209 | 0.0275 | 18% |
| Dy–F | 2.523 | 1 | 0.0047 | 0.0063 | 0.0099 | 0.0139 | 0.0202 | 0.0267 | 20% |
| Dy–F | 2.531 | 1 | 0.0058 | 0.0085 | 0.0141 | 0.0203 | 0.0298 | 0.0394 | 8% |
| Dy–F | 2.607 | 1 | 0.0059 | 0.0084 | 0.0137 | 0.0197 | 0.0289 | 0.0382 | −1% |
| Dy–F | 2.618 | 1 | 0.0051 | 0.0073 | 0.0117 | 0.0167 | 0.0244 | 0.0323 | 6% |

Where a shell is narrow, a measurement sees its thermal σ² and the static variance of its lengths added together. By kind, and split at any gap of over 0.2 Å, these are:

| Pair | Contacts in the primitive cell | Mean length (Å) | Static variance (Å²) | Thermal σ² at 20 K (Å²) | At 300 K | Range of lengths (Å) | Range of σ² at 300 K |
| --- | --- | --- | --- | --- | --- | --- | --- |
| Al–N | 12 | 1.847 | 0.0009 | 0.0026 | 0.0029 | 1.809 to 1.899 | 0.0026 to 0.0035 |
| Dy–N | 12 | 2.312 | 0.0042 | 0.0031 | 0.0052 | 2.217 to 2.431 | 0.0037 to 0.0082 |
| Al–F | 4 | 1.827 | 0.0005 | 0.0031 | 0.0041 | 1.808 to 1.864 | 0.0036 to 0.0050 |
| Dy–F | 62 | 2.326 | 0.0098 | 0.0036 | 0.0080 | 2.139 to 2.618 | 0.0037 to 0.0203 |

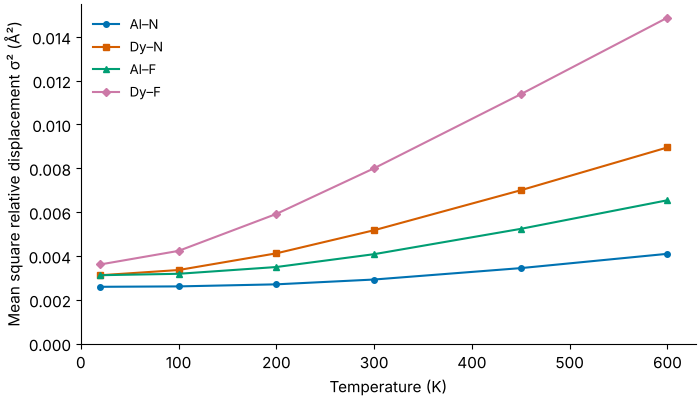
The mean σ² of each kind of near contact in S4. A stiff bond has a small value that rises slowly.

#### Pair distribution

Every pair within 13.5 Å adds a Gaussian of variance σ² at its distance. With ρᵢⱼ(r) the pairs of two elements per Å and per atom, each counted from both of its atoms, ρ the atoms per Å³ and w an element's weight, G(r) = Σ wᵢ·wⱼ·ρᵢⱼ(r)/(⟨w⟩²·r) − 4πr·ρ. Here ρ = 1/13.372. For X-rays w is taken as the atomic number, and for neutrons it is the natural element's scattering length in pymatgen's table. At 300 K, in 1/Å²:

| r (Å) | X-rays | neutrons |
| --- | --- | --- |
| 1.20 | −1.13 | −1.13 |
| 1.30 | −1.22 | −1.22 |
| 1.40 | −1.32 | −1.32 |
| 1.50 | −1.41 | −1.41 |
| 1.60 | −1.50 | −1.50 |
| 1.70 | −1.55 | −1.53 |
| 1.80 | −1.27 | −0.85 |
| 1.90 | −1.48 | −1.16 |
| 2.00 | −1.82 | −1.79 |
| 2.10 | −1.07 | −0.94 |
| 2.20 | 2.25 | 3.30 |
| 2.30 | 3.99 | 5.69 |
| 2.40 | 1.42 | 2.56 |
| 2.50 | −0.65 | 0.12 |
| 2.60 | −1.45 | −0.66 |
| 2.70 | −1.74 | −0.59 |
| 2.80 | −1.92 | −0.81 |
| 2.90 | −1.80 | −1.11 |
| 3.00 | −1.41 | −1.05 |
| 3.10 | −1.59 | −1.02 |
| 3.20 | −1.78 | −1.07 |
| 3.30 | −2.01 | −1.44 |
| 3.40 | −1.60 | −1.45 |
| 3.50 | −0.10 | −0.93 |
| 3.60 | 0.98 | −0.31 |
| 3.70 | 2.14 | 0.50 |
| 3.80 | 2.99 | 1.05 |
| 3.90 | 3.23 | 1.20 |
| 4.00 | 3.26 | 1.30 |
| 4.10 | 1.75 | 0.68 |
| 4.20 | 0.14 | −0.02 |
| 4.30 | −0.14 | −0.06 |
| 4.40 | 0.50 | 0.42 |
| 4.50 | 0.83 | 0.72 |
| 4.60 | 0.38 | 0.74 |
| 4.70 | −0.09 | 0.50 |
| 4.80 | −0.67 | −0.11 |
| 4.90 | −1.26 | −0.58 |
| 5.00 | −1.50 | −0.71 |
| 5.10 | −1.46 | −0.44 |
| 5.20 | −1.33 | −0.16 |
| 5.30 | −0.71 | 0.14 |
| 5.40 | 0.71 | 0.78 |
| 5.50 | 1.06 | 0.99 |
| 5.60 | 0.09 | 0.32 |
| 5.70 | −0.19 | −0.23 |
| 5.80 | −0.57 | −0.75 |
| 5.90 | −0.55 | −0.88 |
| 6.00 | 0.06 | −0.46 |
| 6.10 | 0.27 | −0.06 |
| 6.20 | 0.02 | 0.02 |
| 6.30 | −0.03 | −0.03 |
| 6.40 | 0.07 | −0.18 |
| 6.50 | 0.17 | −0.33 |
| 6.60 | 0.10 | −0.47 |
| 6.70 | 0.15 | −0.34 |
| 6.80 | 0.07 | −0.02 |
| 6.90 | 0.27 | 0.40 |
| 7.00 | 0.80 | 0.67 |
| 7.10 | 0.53 | 0.51 |
| 7.20 | 0.15 | 0.43 |
| 7.30 | 0.31 | 0.52 |
| 7.40 | 0.27 | 0.38 |
| 7.50 | −0.01 | −0.04 |
| 7.60 | −0.21 | −0.26 |
| 7.70 | 0.18 | 0.05 |
| 7.80 | 0.85 | 0.50 |
| 7.90 | −0.29 | −0.04 |
| 8.00 | −1.79 | −0.78 |

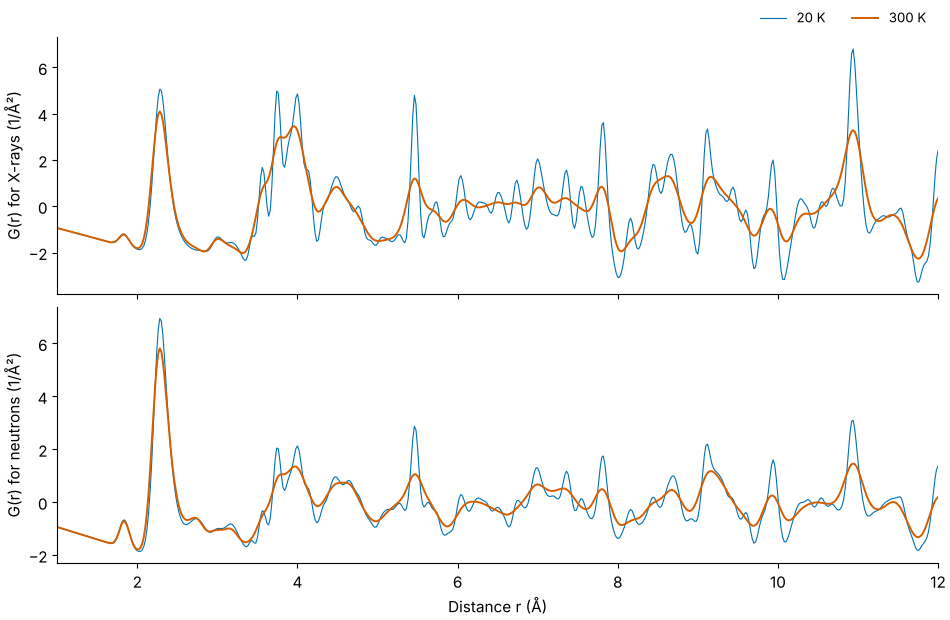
The reduced pair distribution function of S4 at 20 and 300 K, weighted for X-rays and for neutrons. The peaks' widths come from harmonic vibration alone, with no instrument's blur.

#### Kinetic energies and isotopes

An atom's kinetic energy K is half of its share of every mode's energy, and its mean force constant is its mass times its mean square angular frequency. K exceeds the classical 3kT/2 by an amount that, when hot, goes as the force constant over the mass, so among one element's sites the stiffest draws the heavy isotopes most. Modes too soft to count elsewhere are given their classical energy here. For a nominal isotope one unit heavier than the element's mean mass m, whether or not it has one, ln β = (K/kT − 3/2)/(m + 1), to first order in the mass. For the first site below at 300 K that is (60.691/25.852 − 1.5)/(14.01 + 1) = 56.48×10⁻³. Between two phases at equilibrium the difference of their 1000 ln β is the vibrational part of the fractionation, per thousand. In the heaviest elements the nucleus's size matters more.

| Element | Atoms | Nearest neighbour (Å) | K at 20 K (meV) | K at 300 K | K at 600 K | Force constant (N/m) | 1000 ln β at 300 K | At 600 K |
| --- | --- | --- | --- | --- | --- | --- | --- | --- |
| N | 1 | 1.834 | 50.997 | 60.691 | 89.823 | 285 | 56.48 | 15.81 |
| N | 1 | 1.830 | 51.128 | 60.987 | 90.048 | 291 | 57.25 | 16.10 |
| N | 1 | 1.810 | 54.843 | 63.630 | 91.669 | 330 | 64.06 | 18.19 |
| N | 1 | 1.809 | 55.024 | 63.812 | 91.785 | 333 | 64.53 | 18.34 |
| N | 1 | 1.866 | 50.464 | 59.822 | 89.166 | 268 | 54.24 | 14.96 |
| N | 1 | 1.874 | 49.783 | 59.229 | 88.792 | 259 | 52.71 | 14.48 |
| F | 1 | 2.139 | 26.398 | 45.602 | 81.116 | 109 | 13.20 | 3.44 |
| F | 1 | 2.270 | 27.084 | 45.781 | 81.197 | 111 | 13.55 | 3.52 |
| F | 1 | 2.181 | 28.744 | 46.921 | 81.836 | 131 | 15.75 | 4.14 |
| F | 1 | 2.235 | 24.387 | 44.720 | 80.632 | 94 | 11.49 | 2.98 |
| F | 1 | 2.244 | 29.142 | 46.525 | 81.589 | 123 | 14.99 | 3.90 |
| F | 1 | 2.249 | 25.556 | 44.968 | 80.760 | 98 | 11.97 | 3.10 |
| F | 1 | 2.199 | 27.817 | 45.922 | 81.270 | 113 | 13.82 | 3.59 |
| F | 1 | 2.175 | 25.129 | 45.352 | 80.996 | 105 | 12.72 | 3.33 |
| F | 1 | 1.864 | 28.089 | 46.128 | 81.390 | 117 | 14.22 | 3.71 |
| F | 1 | 1.825 | 28.705 | 46.631 | 81.679 | 126 | 15.19 | 3.99 |
| F | 1 | 2.233 | 30.765 | 47.665 | 82.218 | 143 | 17.19 | 4.51 |
| F | 1 | 2.285 | 26.710 | 45.226 | 80.886 | 101 | 12.47 | 3.22 |
| F | 1 | 2.271 | 22.652 | 43.500 | 79.978 | 74 | 9.13 | 2.34 |
| F | 1 | 2.270 | 25.220 | 44.755 | 80.647 | 94 | 11.56 | 2.99 |
| F | 1 | 2.282 | 26.886 | 45.448 | 81.009 | 105 | 12.90 | 3.34 |
| F | 1 | 2.285 | 27.873 | 45.611 | 81.083 | 107 | 13.22 | 3.41 |
| F | 1 | 2.262 | 26.117 | 45.030 | 80.784 | 98 | 12.09 | 3.12 |
| F | 1 | 2.289 | 24.567 | 44.396 | 80.456 | 88 | 10.87 | 2.80 |
| F | 1 | 2.308 | 26.124 | 45.054 | 80.803 | 99 | 12.14 | 3.14 |
| F | 1 | 2.261 | 26.325 | 45.597 | 81.102 | 108 | 13.19 | 3.43 |
| F | 1 | 1.808 | 25.972 | 45.622 | 81.161 | 111 | 13.24 | 3.49 |
| F | 1 | 1.812 | 25.802 | 45.483 | 81.080 | 108 | 12.97 | 3.41 |
| F | 1 | 2.270 | 24.625 | 44.439 | 80.477 | 89 | 10.95 | 2.82 |
| F | 1 | 2.236 | 25.790 | 44.946 | 80.745 | 97 | 11.93 | 3.08 |
| Al | 1 | 1.812 | 39.551 | 52.963 | 85.246 | 339 | 19.61 | 5.32 |
| Al | 1 | 1.808 | 39.870 | 53.207 | 85.394 | 346 | 19.95 | 5.42 |
| Al | 1 | 1.809 | 41.685 | 54.754 | 86.394 | 394 | 22.09 | 6.11 |
| Al | 1 | 1.819 | 42.131 | 54.981 | 86.504 | 398 | 22.40 | 6.19 |
| Dy | 1 | 2.279 | 11.740 | 40.323 | 78.346 | 205 | 0.37 | 0.09 |
| Dy | 1 | 2.217 | 11.546 | 40.317 | 78.345 | 205 | 0.36 | 0.09 |
| Dy | 1 | 2.139 | 11.912 | 40.381 | 78.373 | 212 | 0.38 | 0.10 |
| Dy | 1 | 2.199 | 13.345 | 40.771 | 78.573 | 264 | 0.47 | 0.12 |
| Dy | 1 | 2.181 | 13.512 | 40.802 | 78.588 | 268 | 0.48 | 0.12 |
| Dy | 1 | 2.175 | 13.073 | 40.736 | 78.556 | 259 | 0.46 | 0.12 |
| Dy | 1 | 2.246 | 12.843 | 40.594 | 78.485 | 241 | 0.43 | 0.11 |
| Dy | 1 | 2.250 | 12.942 | 40.626 | 78.501 | 245 | 0.44 | 0.11 |
| Dy | 1 | 2.222 | 13.135 | 40.626 | 78.498 | 244 | 0.44 | 0.11 |
| Dy | 1 | 2.236 | 13.120 | 40.659 | 78.515 | 249 | 0.45 | 0.11 |

### Limits

As a test, six supercells were drawn from the harmonic phonons' own distribution of displacements, with zero-point motion. This is the rms force that the harmonic constants miss in them, as a share of the whole, at the first of 100, 300 and 600 K where it passes 40%. The test's supercell is smaller than the phonons', and has harmonic constants of its own. A large share need not shift an element's mean frequency much.

| T (K) | All atoms of S4 | N | F | Al | Dy |
| --- | --- | --- | --- | --- | --- |
| 600 | 37% | 24% | 43% | 30% | 42% |

The motion is harmonic, so the peaks are symmetric. These values have no error bar of their own. For F in S4 43% of the rms force isn't harmonic at 600 K, so that element's motion is rough from there. No separate long-range electric term is added to the phonons, so the splitting of longitudinal from transverse optical modes is missing at Γ and rough near it. Neutrons are strongly absorbed by natural Dy, and that absorption is left out.

## Optical properties of Dy5Al2N3F12 in polymorph S4

It is one ordered structure, in space group P1.

#### Set-up

The cell has 44 atoms, and these vectors in Å, which fix the axes x, y and z and all fractional coordinates: a₁ = (5.4421, 0.0012, -0.0032); a₂ = (0.7225, 7.7301, -0.0089); a₃ = (0.2645, 2.0721, 13.7082). The 4f electrons of Dy are kept in the core, so their levels, moments and transitions are left out. The ground state is that of r²SCAN+rVV10 in VASP, at 600 eV on a 3×2×2 mesh, with 300 valence electrons.

```
       N       E                     dE             d eps       ncg     rms          rms(c)
DAV:   1    -0.626162891001E+03   -0.62616E+03   -0.95295E+00  4136   0.175E+01    0.592E+00
DAV:   2    -0.626137269047E+03    0.25622E-01   -0.12001E+00  4464   0.564E+00    0.403E+00
DAV:   3    -0.626131269953E+03    0.59991E-02   -0.32871E-01  4784   0.295E+00    0.208E+00
DAV:   4    -0.626122655536E+03    0.86144E-02   -0.93734E-02  4672   0.162E+00    0.791E-01
DAV:   5    -0.626121887967E+03    0.76757E-03   -0.53839E-03  4488   0.380E-01    0.221E-01
DAV:   6    -0.626121921701E+03   -0.33734E-04   -0.17252E-03  4664   0.204E-01    0.119E-01
DAV:   7    -0.626121892303E+03    0.29398E-04   -0.14782E-04  3968   0.636E-02    0.671E-02
DAV:   8    -0.626121856229E+03    0.36074E-04   -0.52489E-05  3320   0.699E-02    0.142E-02
DAV:   9    -0.626121863502E+03   -0.72733E-05   -0.93593E-05  3784   0.421E-02
   1 F= -.62612186E+03 E0= -.62612186E+03  d E =-.683517E-18
```

Its density was then held while many empty bands were found on other meshes. ε₂ is the sum of the squared dipoles of all the vertical transitions at each energy, integrated by tetrahedra, and ε₁ follows from it by the Kramers–Kronig relation. This treats electrons and holes as independent, so it has no excitons, no local fields and no transitions that need a phonon. These are the optical run's main settings.

```
ENCUT = 600
NBANDS = 320
ISMEAR = -5
SIGMA = 0.03
METAGGA = R2SCAN
LUSE_VDW = True
BPARAM = 11.95
CPARAM = 0.0093
ICHARG = 11
LOPTICS = True
OMEGAMAX = 120
NEDOS = 12001
CSHIFT = 1e-06
```

#### Convergence

On the 4×3×1 mesh VASP's real part begins with the static tensor:

```
  frequency dependent      REAL DIELECTRIC FUNCTION (independent particle, no local field effects) density-density
     E(ev)        X           Y           Z          XY          YZ          ZX
    0.000000    2.984376    2.983192    3.012424    0.099838    0.017442   -0.006379
```

On the 5×4×2 mesh VASP's real part begins with the static tensor:

```
  frequency dependent      REAL DIELECTRIC FUNCTION (independent particle, no local field effects) density-density
     E(ev)        X           Y           Z          XY          YZ          ZX
    0.000000    2.969016    2.967602    2.997498    0.101805    0.017464   -0.005482
```

| Mesh | Distinct points | Bands | Complete to (eV) | Least direct gap (eV) | ε₁(0) along x | Along y | Along z | Mean |
| --- | --- | --- | --- | --- | --- | --- | --- | --- |
| 4×3×1 | 7 | 320 | 22.31 | 3.958 | 2.984 | 2.983 | 3.012 | 2.993 |
| 5×4×2 | 22 | 320 | 22.27 | 3.958 | 2.969 | 2.968 | 2.998 | 2.978 |

A run is complete up to its top band's lowest level, measured from the valence top. VASP rounds the number of bands up to suit its processors, so two meshes can have unlike numbers. The finer mesh is the one used from here on. As a check, the static limit was also summed directly from the dipoles at the mesh's points, as ε = 1 + (8π e²/V) Σ w r²/ΔE, where r² is the squared dipole as a mean over x, y and z, with e² = 14.400 eV Å, V = 576.77 Å³ and w each point's weight with its spins. That gives 2.976, against 2.978 from VASP. Up to 20 eV, where both runs are complete, this sum is 2.672 on the coarser mesh and 2.671 on the finer. The table shows how this sum and the oscillator strengths build up with the transitions' energy.

| Up to (eV) | ε₁(0) so far | Electrons' worth of strength |
| --- | --- | --- |
| 4 | 1.000 | 0.00 |
| 5 | 1.021 | 0.20 |
| 6 | 1.153 | 1.91 |
| 7 | 1.355 | 5.48 |
| 8 | 1.526 | 9.50 |
| 9 | 1.674 | 14.00 |
| 10 | 1.825 | 19.68 |
| 11 | 2.009 | 28.20 |
| 12 | 2.200 | 38.76 |
| 14 | 2.449 | 55.99 |
| 16 | 2.553 | 65.62 |
| 18 | 2.616 | 73.28 |
| 20 | 2.671 | 81.58 |
| 22 | 2.715 | 89.66 |
| 24 | 2.755 | 98.41 |
| 26 | 2.787 | 106.97 |
| 28 | 2.831 | 120.31 |
| 30 | 2.895 | 142.75 |
| all | 2.976 | 183.22 |

A complete set of bands would give about the cell's 300 electrons, so 117 are missing, all in transitions above 22.27 eV. One electron's strength at the energy ΔE adds (4π e² ħ²/mV)/ΔE² = 2.39 eV²/ΔE² to the static permittivity. So the permittivity here is too low, by at most 117 × 2.39/22.27² = 0.56, and by less as far as those transitions lie higher.

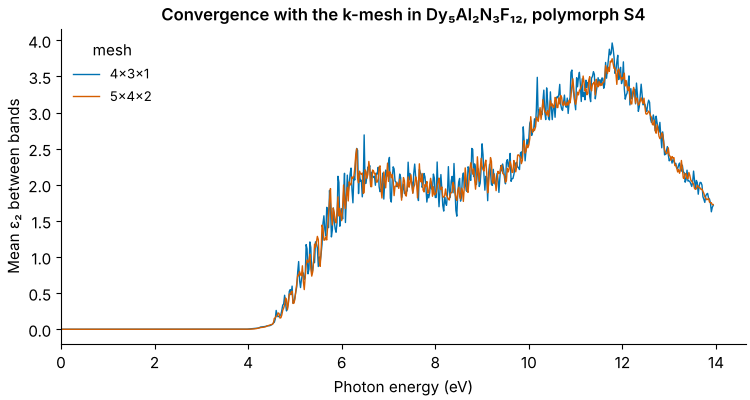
The mean ε₂ of transitions between bands on each k-mesh, as calculated, with no shift and no further smoothing.

#### The gap

The band edges were sought on the finer mesh and in a further run at the held density, at Γ and at the band edges' own points. These are VASP's levels in eV round the gap, where the edges and the least direct gap lie.

```
 k-point     1 :       0.0000    0.0000    0.0000
  band No.  band energies     occupation
    149       2.8314      2.00000
    150       3.1783      2.00000
    151       7.1366      0.00000
    152       7.3828      0.00000
```

So r²SCAN+rVV10 has the valence top at Γ and the conduction bottom at Γ, and its gap is 7.1366 − 3.1783 = 3.958 eV. The least direct gap is 3.958 eV, at Γ.

A semilocal functional tends to make gaps too narrow, so the levels were calculated again in the hybrid HSE06. A gap needs fewer k-points than a spectrum does. It was run at 500 eV on a 3×2×1 mesh, with the band edges' own points added at no weight where the mesh lacks them. r²SCAN was run first with the same settings and no rVV10, to give the starting orbitals and a gap to compare with.

```
 k-point     1 :       0.0000    0.0000    0.0000
  band No.  band energies     occupation
    149       2.8486      2.00000
    150       3.1942      2.00000
    151       7.2362      0.00000
    152       7.4260      0.00000
```

Its gap is 7.2362 − 3.1942 = 4.042 eV, and its least direct gap among these few points 4.042 eV. The hybrid then took these settings and cycles.

```
ENCUT = 500
NBANDS = 184
GGA = PE
LHFCALC = True
HFSCREEN = 0.20787
PRECFOCK = Fast
```

```
       N       E                     dE             d eps       ncg     rms          rms(c)
DAV:   1    -0.358900038630E+03   -0.35890E+03   -0.49256E+00  1664   0.894E+00    0.831E+00
DAV:   2    -0.358947984876E+03   -0.47946E-01   -0.38722E-01  2128   0.200E+00    0.116E+01
DAV:   3    -0.358939312844E+03    0.86720E-02   -0.22950E-02  2028   0.655E-01    0.971E+00
DAV:   4    -0.358934357976E+03    0.49549E-02   -0.51579E-03  1440   0.270E-01    0.742E+00
DAV:   5    -0.358932087050E+03    0.22709E-02   -0.38061E-03  1476   0.191E-01    0.560E+00
DAV:   6    -0.358931018996E+03    0.10681E-02   -0.92000E-04  1108   0.145E-01    0.420E+00
DAV:   7    -0.358930497041E+03    0.52195E-03   -0.72778E-04   884   0.112E-01    0.314E+00
DAV:   8    -0.358930253058E+03    0.24398E-03   -0.48039E-04   988   0.118E-01
   1 F= -.35893025E+03 E0= -.35893025E+03  d E =-.935593E-30
```

These are its levels at every point that was run.

```
 k-point     1 :       0.0000    0.0000    0.0000
  band No.  band energies     occupation
    149       2.2502      2.00000
    150       2.5577      2.00000
    151       7.4528      0.00000
    152       7.6461      0.00000
 k-point     2 :       0.3333    0.0000    0.0000
  band No.  band energies     occupation
    149       1.9311      2.00000
    150       2.1307      2.00000
    151       7.6284      0.00000
    152       7.8615      0.00000
 k-point     3 :       0.0000    0.5000    0.0000
  band No.  band energies     occupation
    149       2.0400      2.00000
    150       2.5553      2.00000
    151       7.7151      0.00000
    152       7.9277      0.00000
 k-point     4 :       0.3333    0.5000    0.0000
  band No.  band energies     occupation
    149       1.9230      2.00000
    150       2.1450      2.00000
    151       7.6861      0.00000
    152       7.8244      0.00000
```

The valence top lies at Γ and the conduction bottom at Γ, so the gap is 7.4528 − 2.5577 = 4.895 eV. Among these points the least direct gap is 4.895 eV, at Γ. At the same settings the hybrid thus changes the gap by +0.853 eV. Those settings, with no rVV10, a lower cutoff and fewer points, take the gap from r²SCAN+rVV10's 3.958 to 4.042 eV, which no error bar here covers. Against the gap of the spectrum's own bands, HSE06's lies 4.8951 − 3.9583 = 0.9368 eV higher. Moving all their empty levels up by that puts their least direct gap at 3.958 + 0.937 = 4.90 eV.

For an error bar both were run again on a 2×2×1 mesh. First r²SCAN, then HSE06:

```
 k-point     1 :       0.0000    0.0000    0.0000
  band No.  band energies     occupation
    149       2.8521      2.00000
    150       3.1995      2.00000
    151       7.2366      0.00000
    152       7.4266      0.00000
```

```
 k-point     1 :       0.0000    0.0000    0.0000
  band No.  band energies     occupation
    149       2.2516      2.00000
    150       2.5527      2.00000
    151       7.4547      0.00000
    152       7.6473      0.00000
```

Here the gaps are 7.2366 − 3.1995 = 4.037 eV and 7.4547 − 2.5527 = 4.902 eV, so the hybrid's change is +0.865 eV. HSE06's gaps on the two meshes differ by |4.8951 − 4.9020| = 0.0069 eV.

Heavy atoms' orbitals make up part of the band edges, so r²SCAN was also run with spinors and spin–orbit coupling, self-consistently on a 2×2×1 mesh with the band edges' own points added. Without the coupling it gave edges that are already printed above. These are the edges with it, where each level holds one electron.

```
 k-point     1 :       0.0000    0.0000    0.0000
  band No.  band energies     occupation
    297       2.8475      1.00000
    298       2.8475      1.00000
    299       3.1903      1.00000
    300       3.1903      1.00000
    301       7.2298      0.00000
    302       7.2298      0.00000
    303       7.4095      0.00000
    304       7.4095      0.00000
```

The gap goes from 7.2366 − 3.1995 = 4.037 eV to 7.2298 − 3.1903 = 4.040 eV, a change of +0.002 eV. Added to HSE06's gap, that gives 4.90 eV. The spectrum below leaves the coupling out.

#### Which transitions are allowed

A transition's oscillator strength along an axis is f = ΔE |r|² / (ħ²/2m), with r the dipole between its two states, read from VASP's file WAVEDER. It is added up over degenerate levels, for one spin. ħ²/2m is 3.810 eV Å². Here and below, physical constants are CODATA's. V1 is the highest filled band and C1 the lowest empty one. Here a transition counts as allowed if f reaches 0.05 along some axis, as forbidden if it stays under 0.001, and as weak in between. These are the lowest at the points of the further run, among those from at most the 11 highest filled bands to at most the 7 lowest empty ones, with r²SCAN+rVV10's own energies.

At Γ:

| ΔE (eV) | From | To | r² along x, y, z (Å²) | f along x | f along y | f along z | Kind |
| --- | --- | --- | --- | --- | --- | --- | --- |
| 3.958 | V1 (N p 75% and Dy d 16%) | C1 (Dy s 38%, Dy d 22%, F s 14% and N s 12%) | 0.0411, 0.0003, 0.0000 | 0.0427 | 0.0003 | 0.0001 | weak |
| 4.204 | V1 (N p 75% and Dy d 16%) | C2 (Dy d 77%) | 0.0158, 0.0047, 0.0029 | 0.0175 | 0.0052 | 0.0032 | weak |
| 4.305 | V2 (N p 71% and Dy d 15%) | C1 (Dy s 38%, Dy d 22%, F s 14% and N s 12%) | 0.0017, 0.0001, 0.0001 | 0.0019 | 0.0002 | 0.0001 | weak |
| 4.463 | V1 (N p 75% and Dy d 16%) | C3 (Dy d 79%) | 0.0022, 0.0034, 0.0003 | 0.0025 | 0.0039 | 0.0003 | weak |
| 4.545 | V1 (N p 75% and Dy d 16%) | C4 (Dy d 82%) | 0.0739, 0.0012, 0.0006 | 0.0881 | 0.0014 | 0.0007 | allowed |
| 4.551 | V2 (N p 71% and Dy d 15%) | C2 (Dy d 77%) | 0.0031, 0.0198, 0.0073 | 0.0037 | 0.0237 | 0.0087 | weak |
| 4.650 | V3 (N p 70% and Dy d 14%) | C1 (Dy s 38%, Dy d 22%, F s 14% and N s 12%) | 0.2577, 0.0021, 0.0009 | 0.3145 | 0.0026 | 0.0011 | allowed |
| 4.723 | V1 (N p 75% and Dy d 16%) | C5 (Dy d 81%) | 0.0536, 0.0069, 0.0000 | 0.0665 | 0.0085 | 0.0000 | allowed |
| 4.782 | V4 (N p 71%) | C1 (Dy s 38%, Dy d 22%, F s 14% and N s 12%) | 0.0155, 0.0901, 0.0117 | 0.0195 | 0.1131 | 0.0147 | allowed |
| 4.810 | V2 (N p 71% and Dy d 15%) | C3 (Dy d 79%) | 0.0031, 0.0002, 0.0000 | 0.0039 | 0.0003 | 0.0000 | weak |
| 4.821 | V1 (N p 75% and Dy d 16%) | C6 (Dy d 80%) | 0.0004, 0.0001, 0.0024 | 0.0006 | 0.0001 | 0.0031 | weak |
| 4.878 | V1 (N p 75% and Dy d 16%) | C7 (Dy d 82%) | 0.0032, 0.0003, 0.0040 | 0.0041 | 0.0003 | 0.0051 | weak |

The lowest transition, at Γ, goes from N p 75% and Dy d 16% to Dy s 38%, Dy d 22%, F s 14% and N s 12%. It is weak, with f = 0.043 along x. The lowest allowed one at the points listed lies 0.587 eV higher, at Γ.

#### The spectrum

These are rows of VASP's imaginary part, every 0.1 eV and then every 0.5, on the 5×4×2 mesh, from just under the gap, before any shift.

```
  frequency dependent IMAGINARY DIELECTRIC FUNCTION (independent particle, no local field effects) density-density
     E(ev)      X         Y         Z        XY        YZ        ZX
    3.700000    0.000000    0.000000    0.000000    0.000000    0.000000    0.000000
    3.800000    0.000000    0.000000    0.000000    0.000000    0.000000    0.000000
    3.900000    0.000000    0.000000    0.000000    0.000000    0.000000    0.000000
    4.000000    0.000767    0.000144    0.000055    0.000026    0.000029    0.000023
    4.100000    0.008882    0.001673    0.000641    0.000302    0.000330    0.000266
    4.200000    0.028803    0.005916    0.002566    0.001819    0.001325    0.001490
    4.300000    0.054101    0.013236    0.009883    0.010587    0.004307    0.006896
    4.400000    0.092472    0.019185    0.012121    0.018674    0.003780    0.007235
    4.500000    0.151336    0.029327    0.016567    0.028416    0.002337    0.007882
    4.600000    0.287650    0.161244    0.087039    0.028874    0.018697   -0.033669
    4.700000    0.269575    0.135442    0.068274    0.040839   -0.020154   -0.000383
    4.800000    0.595393    0.573057    0.175244    0.060801    0.003778   -0.077116
    4.900000    0.456897    0.427220    0.547798    0.034675    0.176651   -0.137371
    5.000000    0.490728    0.477747    0.244729   -0.009083   -0.026676    0.006694
    5.100000    0.971526    1.150164    0.484555    0.283863   -0.207680   -0.098963
    5.200000    0.603175    0.642913    0.328983    0.084036   -0.055698    0.003523
    5.300000    0.844139    1.042124    0.679549    0.041056   -0.042325   -0.031447
    5.400000    0.842628    1.303552    0.657422    0.343907   -0.107448   -0.021554
    5.500000    1.127527    1.358510    1.289682    0.307399    0.023752    0.082603
    5.600000    1.083883    1.627512    1.648524    0.206378    0.244355    0.082635
    5.700000    1.144253    1.639179    1.473864    0.306477   -0.002778    0.134273
    5.800000    1.109821    1.506765    1.523755    0.230688    0.148165    0.257945
    5.900000    1.275299    1.592543    1.920789    0.099545    0.052044    0.033523
    6.000000    1.162844    1.295020    1.931015    0.237564    0.207290    0.068197
    6.100000    1.501808    1.684409    2.279558    0.215567    0.189047    0.220335
    6.200000    2.178844    1.767857    2.022956    0.671470    0.244014    0.153202
    6.300000    2.747683    2.527358    2.081901    1.128185    0.372179    0.113318
    6.400000    2.141583    2.346060    1.875304    0.854572    0.119586   -0.062336
    6.500000    2.532952    2.326601    2.035982    1.025908    0.347449    0.354754
    6.600000    2.635925    1.951409    1.812247    0.893122   -0.039241   -0.046011
    6.700000    2.466167    2.060691    1.830513    0.861078   -0.062487   -0.085157
    6.800000    2.482613    2.057453    1.950230    0.893187   -0.088635   -0.259384
    6.900000    2.214820    2.128369    2.211732    0.727836    0.023866   -0.331361
    7.000000    1.992290    1.765440    2.414669    0.448713    0.190024   -0.209575
    7.100000    2.004457    2.153598    2.039300    0.488926    0.376582    0.079918
    7.200000    2.174952    1.834017    2.015694    0.640178    0.142643    0.051956
    7.300000    2.004607    1.677761    2.216437    0.501217    0.341193    0.156125
    7.400000    1.696429    1.673824    2.496168    0.320034    0.210641    0.125705
    7.500000    1.844943    1.717631    2.315681    0.314146    0.114737    0.110614
    7.600000    1.782208    2.148531    2.396998    0.385265    0.111701    0.075780
    7.700000    1.734581    1.951770    2.316136    0.404163    0.135152   -0.040914
    7.800000    1.682961    2.038130    2.179164    0.422714    0.046301    0.013742
    7.900000    1.566324    2.181254    2.556951    0.338224    0.248927    0.073613
    8.000000    1.422570    1.817045    2.447742    0.341062    0.143816   -0.097997
    8.100000    1.357008    1.902727    2.519230    0.221561    0.090111   -0.063062
    8.200000    1.409023    1.800282    2.266981    0.105311    0.103458   -0.015286
    8.300000    1.402863    1.788242    2.144538    0.258549    0.026807    0.071915
    8.400000    1.415861    2.132466    2.402989    0.256371    0.220566    0.037822
    8.500000    1.527409    2.003251    2.471504    0.184575    0.044084    0.022445
    8.600000    1.442203    1.717228    2.065088    0.094709   -0.033689    0.030382
    8.700000    1.532080    1.889045    2.229251    0.116229   -0.055107    0.100389
    8.800000    1.735615    2.162320    2.493832    0.171788    0.120563    0.264086
    8.900000    2.126421    2.517014    2.705468    0.158006    0.012489    0.093524
    9.000000    1.931296    2.395978    2.356994    0.190163   -0.311065   -0.037828
    9.100000    1.975855    2.141898    2.400963    0.107578   -0.089513    0.067301
    9.200000    2.227012    2.186945    2.596367    0.124276   -0.023794   -0.106246
    9.300000    2.046770    1.659040    2.011004    0.088440   -0.007755   -0.127471
    9.400000    2.371469    2.027310    2.298497    0.080705   -0.075296   -0.129984
    9.500000    2.088912    1.862157    2.179745    0.019579    0.064861   -0.002074
    9.600000    2.708751    2.095319    2.223009    0.007741    0.127546    0.035662
    9.700000    2.422010    2.188948    2.298554    0.107241    0.133099   -0.111368
    9.800000    2.575126    2.124606    2.463438    0.090432    0.122711    0.030095
    9.900000    2.896433    2.652191    2.382968   -0.190359    0.038530   -0.107389
   10.000000    2.636520    2.516606    2.478852   -0.062040    0.017420    0.078069
   10.100000    2.972620    2.422300    2.767710   -0.017601   -0.020716   -0.096823
   10.200000    2.922146    2.663681    3.121588   -0.055318   -0.075033   -0.022533
   10.300000    3.364075    3.019747    3.188176   -0.122566   -0.045314    0.082958
   10.400000    2.973816    2.953891    3.166619   -0.035042    0.027997    0.058545
   10.500000    3.292494    3.054637    3.157147    0.021930   -0.112586   -0.107684
   10.600000    3.139195    3.044865    2.923454   -0.072489   -0.035406   -0.187206
   10.700000    3.319927    3.190015    3.247431   -0.050713   -0.098599   -0.238978
   10.800000    3.312955    2.944451    3.050829   -0.165730   -0.016051   -0.201806
   10.900000    3.439936    3.172762    3.133254   -0.031332    0.113761   -0.206486
   11.000000    3.190422    3.134349    2.942840   -0.028697    0.052760   -0.259244
   11.100000    3.412644    3.479799    3.065413   -0.093856    0.089497   -0.190079
   11.200000    3.368947    3.345400    3.116976   -0.126194    0.006168   -0.168678
   11.300000    3.856118    3.398948    3.380896   -0.213142   -0.094763   -0.243858
   11.400000    3.652075    3.428503    3.280720   -0.156314   -0.104292   -0.150148
   11.500000    3.568005    3.599710    3.168242   -0.057710   -0.052134   -0.140774
   11.600000    3.412638    3.625553    3.187573   -0.202309   -0.084641   -0.069780
   11.700000    3.733674    3.751816    3.486201   -0.302537   -0.001632   -0.039043
   11.800000    3.710776    4.040985    3.287677   -0.498491    0.001571    0.108898
   11.900000    3.841602    3.836904    3.301380   -0.457258    0.096871    0.157925
   12.000000    3.411203    3.576631    3.348462   -0.489915    0.063578   -0.054284
   12.100000    3.464535    3.363059    3.109092   -0.422079    0.008095    0.059921
   12.200000    3.250646    3.145023    2.777817   -0.489239   -0.081500    0.032374
   12.300000    3.461287    3.208245    3.031801   -0.602096   -0.223530    0.031208
   12.400000    3.312858    3.391086    2.955596   -0.447370   -0.190059    0.112541
   12.500000    3.072185    3.163740    2.769998   -0.353195   -0.233773    0.045483
   12.600000    3.027282    3.145342    2.735683   -0.315959   -0.176631    0.081997
   12.700000    2.877739    2.929628    2.532171   -0.297063   -0.138454   -0.038500
   12.800000    2.855924    2.646522    2.429066   -0.341838   -0.143355    0.043833
   12.900000    2.540141    2.657651    2.297866   -0.329799   -0.096852    0.018507
   13.000000    2.490836    2.515951    2.120044   -0.249881   -0.080994   -0.023214
   13.100000    2.556519    2.455739    2.176510   -0.224465   -0.053921   -0.088861
   13.200000    2.278450    2.368414    2.064534   -0.124495   -0.135314   -0.070454
   13.300000    2.085494    2.221223    1.941275   -0.135447   -0.048293    0.010026
   13.400000    2.199958    2.078582    1.956875   -0.100197   -0.112101    0.062746
   13.500000    2.137524    2.084772    1.872757   -0.057083   -0.083334   -0.035365
   13.600000    2.142136    1.970280    1.855852   -0.037678   -0.072558   -0.002320
   13.700000    2.161047    1.927848    1.783296   -0.117873   -0.011042    0.032244
   13.800000    1.904507    1.788750    1.676045   -0.054501   -0.112030   -0.045566
   13.900000    1.826719    1.781572    1.666064   -0.020636   -0.078633   -0.043081
   14.000000    1.743684    1.705473    1.748895   -0.054536   -0.078712   -0.037923
   14.500000    1.441337    1.289753    1.343682   -0.067361   -0.028522   -0.046183
   15.000000    1.249984    1.084479    1.251685   -0.051158   -0.063462   -0.022106
   15.500000    1.066864    0.948245    1.066548   -0.003592   -0.012439   -0.020755
   16.000000    0.922209    0.833497    0.996930   -0.009460    0.028975   -0.028953
   16.500000    0.846091    0.848415    0.928627   -0.023331    0.013318   -0.000145
   17.000000    0.842577    0.824732    0.862608   -0.011475   -0.011100    0.005925
   17.500000    0.835358    0.931775    0.860863   -0.025524    0.029008    0.027368
   18.000000    0.833265    0.854108    0.837874   -0.037617   -0.006843    0.000863
   18.500000    0.824769    0.866571    0.852053    0.004898    0.003597   -0.000876
   19.000000    0.850103    0.857615    0.793589   -0.041089   -0.004874   -0.004533
   19.500000    0.806430    0.808464    0.797122    0.002977   -0.017412   -0.001197
   20.000000    0.721659    0.721343    0.721768    0.007129   -0.009590    0.010150
   20.500000    0.728760    0.718580    0.707558    0.017372   -0.003980    0.036132
   21.000000    0.724281    0.680005    0.704585    0.027072   -0.019393    0.027606
   21.500000    0.738813    0.692428    0.729037    0.039412   -0.015432    0.006696
   22.000000    0.724176    0.699488    0.729616    0.044795   -0.016484    0.029238
```

Every transition under 30 eV was moved up by the 0.937 eV that brings the gap to HSE06's, with its dipole kept, and ε₁ was found again. That takes the mean static permittivity from 2.98 to 2.82, with principal values from 2.72 to 2.89.

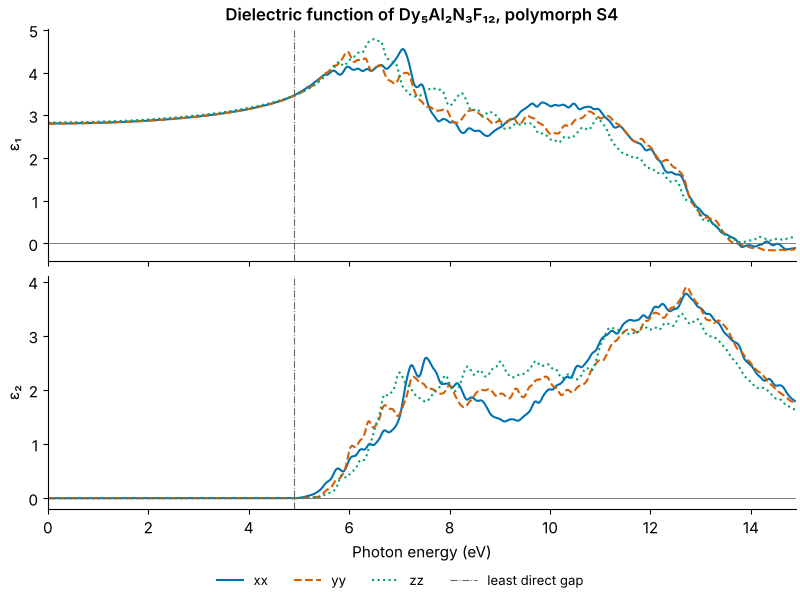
The real (top) and imaginary (bottom) diagonal parts of the dielectric tensor from independent transitions in r²SCAN+rVV10, moved up by 0.94 eV to HSE06's gap, smoothed by 0.05 eV.

The table gives the tensor that results, in the axes above, each value as a mean over 0.02 eV. The complex index is n + ik = √ε, the absorption coefficient is α = 4πk/λ, and the reflectance face on is |(√ε − 1)/(√ε + 1)|². In the table n, k and α are those of the mean of the tensor's diagonal, and R is the mean over its three principal polarisations.

| Energy (eV) | ε₁ xx | ε₁ yy | ε₁ zz | ε₁ xy | ε₁ xz | ε₁ yz | ε₂ xx | ε₂ yy | ε₂ zz | ε₂ xy | ε₂ xz | ε₂ yz | n | k | α (1/µm) | R (%) |
| --- | --- | --- | --- | --- | --- | --- | --- | --- | --- | --- | --- | --- | --- | --- | --- | --- |
| 0.0 | 2.81 | 2.81 | 2.83 | 0.09 | -0.01 | 0.01 | 0.00 | 0.00 | 0.00 | 0.00 | 0.00 | 0.00 | 1.678 | 0.000 | 0.00 | 6.4 |
| 0.5 | 2.81 | 2.81 | 2.84 | 0.09 | -0.01 | 0.01 | 0.00 | 0.00 | 0.00 | 0.00 | 0.00 | 0.00 | 1.679 | 0.000 | 0.00 | 6.4 |
| 1.0 | 2.82 | 2.82 | 2.85 | 0.09 | -0.01 | 0.02 | 0.00 | 0.00 | 0.00 | 0.00 | 0.00 | 0.00 | 1.683 | 0.000 | 0.00 | 6.5 |
| 1.5 | 2.84 | 2.84 | 2.87 | 0.09 | -0.01 | 0.02 | 0.00 | 0.00 | 0.00 | 0.00 | 0.00 | 0.00 | 1.689 | 0.000 | 0.00 | 6.6 |
| 2.0 | 2.88 | 2.87 | 2.90 | 0.10 | -0.01 | 0.02 | 0.00 | 0.00 | 0.00 | 0.00 | 0.00 | 0.00 | 1.698 | 0.000 | 0.00 | 6.7 |
| 2.5 | 2.92 | 2.92 | 2.94 | 0.10 | -0.01 | 0.02 | 0.00 | 0.00 | 0.00 | 0.00 | 0.00 | 0.00 | 1.711 | 0.000 | 0.00 | 6.9 |
| 3.0 | 2.97 | 2.97 | 3.00 | 0.11 | -0.01 | 0.02 | 0.00 | 0.00 | 0.00 | 0.00 | 0.00 | 0.00 | 1.727 | 0.000 | 0.00 | 7.1 |
| 3.5 | 3.05 | 3.05 | 3.07 | 0.12 | -0.01 | 0.02 | 0.00 | 0.00 | 0.00 | 0.00 | 0.00 | 0.00 | 1.748 | 0.000 | 0.00 | 7.4 |
| 3.9 | 3.12 | 3.12 | 3.15 | 0.13 | -0.01 | 0.02 | 0.00 | 0.00 | 0.00 | 0.00 | 0.00 | 0.00 | 1.770 | 0.000 | 0.00 | 7.7 |
| 4.0 | 3.15 | 3.15 | 3.17 | 0.13 | -0.01 | 0.02 | 0.00 | 0.00 | 0.00 | 0.00 | 0.00 | 0.00 | 1.776 | 0.000 | 0.00 | 7.8 |
| 4.1 | 3.17 | 3.17 | 3.20 | 0.14 | -0.01 | 0.02 | 0.00 | 0.00 | 0.00 | 0.00 | 0.00 | 0.00 | 1.783 | 0.000 | 0.00 | 7.9 |
| 4.2 | 3.20 | 3.20 | 3.22 | 0.14 | -0.01 | 0.02 | 0.00 | 0.00 | 0.00 | 0.00 | 0.00 | 0.00 | 1.790 | 0.000 | 0.00 | 8.0 |
| 4.3 | 3.22 | 3.22 | 3.25 | 0.15 | -0.01 | 0.03 | 0.00 | 0.00 | 0.00 | 0.00 | 0.00 | 0.00 | 1.798 | 0.000 | 0.00 | 8.1 |
| 4.4 | 3.26 | 3.25 | 3.28 | 0.15 | -0.01 | 0.03 | 0.00 | 0.00 | 0.00 | 0.00 | 0.00 | 0.00 | 1.806 | 0.000 | 0.00 | 8.2 |
| 4.5 | 3.29 | 3.29 | 3.31 | 0.16 | -0.01 | 0.03 | 0.00 | 0.00 | 0.00 | 0.00 | 0.00 | 0.00 | 1.815 | 0.000 | 0.00 | 8.4 |
| 4.6 | 3.32 | 3.32 | 3.34 | 0.16 | -0.01 | 0.03 | 0.00 | 0.00 | 0.00 | 0.00 | 0.00 | 0.00 | 1.825 | 0.000 | 0.00 | 8.5 |
| 4.7 | 3.36 | 3.36 | 3.38 | 0.17 | -0.01 | 0.03 | 0.00 | 0.00 | 0.00 | 0.00 | 0.00 | 0.00 | 1.835 | 0.000 | 0.00 | 8.7 |
| 4.8 | 3.41 | 3.40 | 3.42 | 0.18 | -0.01 | 0.03 | 0.00 | 0.00 | 0.00 | 0.00 | 0.00 | 0.00 | 1.847 | 0.000 | 0.00 | 8.8 |
| 4.9 | 3.46 | 3.45 | 3.46 | 0.19 | -0.01 | 0.03 | 0.00 | 0.00 | 0.00 | 0.00 | 0.00 | 0.00 | 1.860 | 0.000 | 0.00 | 9.0 |
| 5.0 | 3.53 | 3.50 | 3.51 | 0.20 | -0.01 | 0.03 | 0.00 | 0.00 | 0.00 | 0.00 | 0.00 | 0.00 | 1.874 | 0.001 | 0.03 | 9.2 |
| 5.1 | 3.60 | 3.57 | 3.57 | 0.21 | -0.01 | 0.04 | 0.02 | 0.00 | 0.00 | 0.00 | 0.00 | 0.00 | 1.891 | 0.002 | 0.11 | 9.5 |
| 5.2 | 3.67 | 3.64 | 3.63 | 0.22 | -0.01 | 0.04 | 0.05 | 0.01 | 0.01 | 0.01 | 0.01 | 0.00 | 1.909 | 0.006 | 0.32 | 9.8 |
| 5.3 | 3.76 | 3.72 | 3.70 | 0.24 | -0.01 | 0.04 | 0.07 | 0.02 | 0.01 | 0.01 | 0.01 | 0.00 | 1.930 | 0.009 | 0.46 | 10.1 |
| 5.4 | 3.85 | 3.82 | 3.78 | 0.25 | -0.02 | 0.04 | 0.13 | 0.03 | 0.01 | 0.03 | 0.01 | 0.00 | 1.954 | 0.015 | 0.81 | 10.4 |
| 5.5 | 3.96 | 3.98 | 3.91 | 0.26 | -0.05 | 0.04 | 0.27 | 0.12 | 0.07 | 0.02 | -0.03 | 0.02 | 1.988 | 0.038 | 2.14 | 10.9 |
| 5.6 | 3.91 | 3.98 | 3.94 | 0.23 | 0.00 | 0.03 | 0.33 | 0.19 | 0.11 | 0.10 | -0.05 | -0.02 | 1.987 | 0.053 | 3.00 | 10.9 |
| 5.7 | 4.09 | 4.23 | 4.10 | 0.24 | -0.05 | 0.09 | 0.49 | 0.26 | 0.14 | 0.08 | -0.02 | -0.04 | 2.036 | 0.074 | 4.27 | 11.7 |
| 5.8 | 3.94 | 4.27 | 4.41 | 0.25 | -0.06 | 0.16 | 0.63 | 0.24 | 0.26 | 0.04 | -0.10 | 0.04 | 2.054 | 0.092 | 5.43 | 12.0 |
| 5.9 | 4.04 | 4.33 | 3.96 | 0.30 | 0.11 | -0.15 | 0.42 | 0.36 | 0.29 | 0.01 | -0.02 | 0.02 | 2.030 | 0.088 | 5.27 | 11.6 |
| 6.0 | 4.15 | 4.53 | 4.30 | 0.47 | 0.07 | -0.07 | 0.75 | 0.99 | 0.50 | 0.03 | -0.09 | -0.08 | 2.087 | 0.179 | 10.89 | 12.7 |
| 6.1 | 4.01 | 4.13 | 4.28 | 0.38 | 0.03 | 0.08 | 0.86 | 1.02 | 0.65 | 0.01 | 0.09 | -0.13 | 2.045 | 0.206 | 12.76 | 12.2 |
| 6.2 | 4.10 | 4.31 | 4.49 | 0.27 | 0.05 | 0.06 | 0.93 | 1.13 | 0.80 | 0.13 | -0.04 | 0.02 | 2.086 | 0.229 | 14.36 | 12.9 |
| 6.3 | 3.99 | 4.36 | 4.46 | 0.49 | 0.09 | 0.03 | 0.76 | 0.92 | 0.55 | 0.23 | 0.01 | -0.06 | 2.074 | 0.180 | 11.46 | 12.5 |
| 6.4 | 4.09 | 4.09 | 4.79 | 0.28 | 0.12 | 0.23 | 1.07 | 1.61 | 0.98 | 0.26 | 0.04 | -0.12 | 2.099 | 0.291 | 18.85 | 13.4 |
| 6.5 | 4.20 | 4.34 | 5.09 | 0.34 | 0.11 | 0.25 | 0.91 | 1.29 | 1.22 | 0.11 | 0.03 | 0.09 | 2.148 | 0.265 | 17.47 | 13.9 |
| 6.6 | 4.10 | 4.22 | 4.72 | 0.39 | 0.13 | 0.16 | 1.02 | 1.31 | 1.48 | 0.29 | 0.08 | 0.03 | 2.107 | 0.302 | 20.18 | 13.5 |
| 6.7 | 4.05 | 3.90 | 4.24 | 0.27 | -0.02 | 0.19 | 1.41 | 1.81 | 2.45 | 0.34 | 0.33 | -0.02 | 2.067 | 0.457 | 31.02 | 14.1 |
| 6.8 | 4.14 | 3.71 | 4.28 | 0.27 | -0.13 | 0.13 | 1.14 | 1.49 | 1.85 | 0.12 | 0.12 | 0.09 | 2.043 | 0.366 | 25.21 | 13.0 |
| 6.9 | 4.26 | 3.62 | 4.22 | 0.53 | -0.01 | 0.24 | 1.32 | 1.78 | 1.89 | 0.18 | 0.05 | 0.12 | 2.048 | 0.405 | 28.32 | 13.3 |
| 7.0 | 4.35 | 3.92 | 3.66 | 0.54 | 0.01 | 0.03 | 1.47 | 1.46 | 2.28 | 0.20 | 0.13 | 0.25 | 2.039 | 0.425 | 30.18 | 13.5 |
| 7.1 | 4.67 | 4.01 | 3.58 | 0.76 | -0.12 | 0.18 | 2.14 | 1.80 | 2.16 | 0.66 | 0.15 | 0.19 | 2.080 | 0.489 | 35.19 | 14.3 |
| 7.2 | 4.31 | 4.12 | 3.45 | 0.67 | -0.21 | 0.03 | 2.35 | 2.00 | 2.06 | 0.84 | 0.14 | 0.38 | 2.056 | 0.520 | 37.91 | 14.3 |
| 7.3 | 3.64 | 3.64 | 3.49 | 0.15 | -0.23 | -0.13 | 2.25 | 1.98 | 1.93 | 0.75 | -0.07 | 0.13 | 1.965 | 0.522 | 38.65 | 13.3 |
| 7.4 | 3.56 | 3.29 | 3.48 | 0.10 | 0.02 | -0.01 | 1.93 | 1.90 | 1.82 | 0.71 | -0.03 | 0.12 | 1.919 | 0.491 | 36.79 | 12.5 |
| 7.5 | 3.74 | 3.25 | 3.55 | 0.00 | -0.21 | -0.24 | 2.71 | 2.16 | 1.66 | 0.95 | 0.13 | 0.08 | 1.955 | 0.556 | 42.30 | 13.7 |
| 7.6 | 3.26 | 3.33 | 3.66 | -0.03 | -0.17 | 0.00 | 2.65 | 2.10 | 1.85 | 0.68 | -0.17 | -0.08 | 1.934 | 0.569 | 43.85 | 13.6 |
| 7.7 | 3.11 | 3.11 | 3.65 | -0.09 | -0.20 | 0.04 | 2.28 | 1.92 | 1.94 | 0.72 | -0.21 | -0.06 | 1.892 | 0.541 | 42.19 | 12.8 |
| 7.8 | 2.85 | 3.18 | 3.67 | -0.17 | 0.01 | 0.15 | 1.87 | 1.79 | 1.89 | 0.55 | -0.29 | -0.06 | 1.865 | 0.496 | 39.21 | 12.0 |
| 7.9 | 2.93 | 3.17 | 3.75 | -0.30 | 0.15 | 0.31 | 2.12 | 2.02 | 2.34 | 0.74 | -0.24 | 0.31 | 1.899 | 0.569 | 45.56 | 13.3 |
| 8.0 | 2.79 | 3.02 | 3.20 | -0.26 | 0.22 | 0.11 | 2.13 | 2.14 | 2.04 | 0.38 | 0.01 | 0.36 | 1.825 | 0.576 | 46.72 | 12.3 |
| 8.1 | 3.01 | 2.79 | 3.33 | -0.14 | 0.13 | -0.10 | 2.10 | 1.93 | 1.94 | 0.62 | 0.03 | 0.23 | 1.828 | 0.544 | 44.69 | 12.0 |
| 8.2 | 2.53 | 2.78 | 3.44 | -0.43 | 0.11 | 0.04 | 2.09 | 1.75 | 1.96 | 0.54 | 0.08 | 0.20 | 1.790 | 0.540 | 44.90 | 11.8 |
| 8.3 | 2.48 | 2.95 | 3.38 | -0.46 | 0.00 | -0.07 | 1.74 | 1.56 | 2.27 | 0.41 | 0.12 | 0.18 | 1.791 | 0.519 | 43.63 | 11.4 |
| 8.4 | 2.79 | 3.16 | 3.13 | -0.30 | 0.02 | -0.10 | 1.92 | 1.86 | 2.35 | 0.42 | 0.07 | 0.16 | 1.827 | 0.559 | 47.57 | 12.2 |
| 8.5 | 2.60 | 3.24 | 3.21 | -0.30 | -0.06 | -0.12 | 1.85 | 1.94 | 2.26 | 0.39 | 0.17 | 0.15 | 1.823 | 0.554 | 47.69 | 12.0 |
| 8.6 | 2.66 | 3.05 | 3.12 | -0.29 | -0.20 | -0.15 | 1.97 | 2.08 | 2.71 | 0.37 | 0.03 | 0.25 | 1.824 | 0.618 | 53.86 | 12.9 |
| 8.7 | 2.53 | 2.97 | 3.07 | -0.31 | -0.03 | -0.16 | 1.71 | 1.80 | 2.24 | 0.39 | 0.00 | 0.09 | 1.774 | 0.540 | 47.66 | 11.3 |
| 8.8 | 2.54 | 2.91 | 3.23 | -0.42 | -0.08 | -0.08 | 1.50 | 1.98 | 2.25 | 0.29 | 0.02 | 0.08 | 1.782 | 0.535 | 47.75 | 11.3 |
| 8.9 | 2.66 | 2.79 | 2.96 | -0.40 | -0.10 | -0.11 | 1.58 | 1.96 | 2.33 | 0.32 | -0.10 | 0.02 | 1.764 | 0.554 | 49.99 | 11.4 |
| 9.0 | 2.71 | 2.92 | 2.95 | -0.45 | 0.07 | -0.09 | 1.53 | 1.99 | 2.63 | 0.27 | -0.13 | 0.06 | 1.786 | 0.574 | 52.33 | 11.9 |
| 9.1 | 2.81 | 2.75 | 2.62 | -0.45 | 0.04 | -0.13 | 1.35 | 1.86 | 2.29 | 0.13 | 0.03 | 0.14 | 1.734 | 0.528 | 48.73 | 10.8 |
| 9.2 | 2.90 | 2.86 | 2.65 | -0.30 | 0.05 | -0.19 | 1.52 | 1.75 | 2.21 | 0.26 | 0.08 | 0.07 | 1.753 | 0.521 | 48.56 | 10.9 |
| 9.3 | 2.96 | 2.99 | 2.86 | -0.38 | 0.00 | -0.04 | 1.47 | 2.11 | 2.19 | 0.21 | -0.02 | 0.14 | 1.796 | 0.535 | 50.47 | 11.5 |
| 9.4 | 3.13 | 2.82 | 2.82 | -0.39 | 0.00 | -0.24 | 1.39 | 1.85 | 2.17 | 0.18 | 0.07 | 0.08 | 1.783 | 0.506 | 48.21 | 11.1 |
| 9.5 | 3.16 | 2.99 | 2.77 | -0.39 | 0.01 | -0.22 | 1.56 | 1.86 | 2.42 | 0.13 | 0.05 | 0.07 | 1.808 | 0.539 | 51.87 | 11.8 |
| 9.6 | 3.14 | 2.80 | 2.65 | -0.37 | 0.01 | -0.17 | 1.60 | 2.12 | 2.47 | 0.19 | 0.16 | -0.07 | 1.788 | 0.577 | 56.19 | 12.0 |
| 9.7 | 3.22 | 2.95 | 2.66 | -0.34 | 0.05 | -0.04 | 1.97 | 2.29 | 2.61 | 0.12 | 0.23 | -0.08 | 1.827 | 0.628 | 61.70 | 13.0 |
| 9.8 | 3.36 | 2.85 | 2.52 | -0.35 | -0.18 | -0.19 | 1.62 | 2.03 | 2.23 | 0.13 | 0.09 | 0.03 | 1.792 | 0.547 | 54.33 | 11.8 |
| 9.9 | 3.32 | 2.88 | 2.68 | -0.31 | -0.15 | -0.27 | 1.94 | 2.25 | 2.49 | 0.16 | -0.03 | -0.10 | 1.825 | 0.610 | 61.25 | 12.8 |
| 10.0 | 3.23 | 2.64 | 2.44 | -0.41 | -0.07 | -0.04 | 2.09 | 2.22 | 2.56 | 0.21 | 0.03 | -0.14 | 1.784 | 0.643 | 65.15 | 12.9 |
| 10.1 | 3.39 | 2.75 | 2.62 | -0.34 | -0.27 | -0.05 | 2.12 | 2.12 | 2.48 | 0.16 | 0.07 | -0.08 | 1.816 | 0.616 | 63.02 | 12.8 |
| 10.2 | 3.25 | 2.55 | 2.39 | -0.36 | -0.14 | -0.03 | 2.16 | 1.96 | 2.29 | 0.10 | -0.17 | -0.05 | 1.759 | 0.607 | 62.80 | 12.0 |
| 10.3 | 3.27 | 2.76 | 2.51 | -0.41 | -0.02 | -0.06 | 2.20 | 2.03 | 2.25 | 0.13 | -0.11 | -0.08 | 1.791 | 0.602 | 62.88 | 12.3 |
| 10.4 | 3.14 | 2.71 | 2.43 | -0.39 | 0.00 | 0.03 | 2.13 | 1.98 | 2.31 | 0.02 | 0.01 | -0.01 | 1.769 | 0.606 | 63.87 | 12.1 |
| 10.5 | 3.27 | 2.95 | 2.53 | -0.35 | -0.09 | 0.02 | 2.37 | 2.00 | 2.19 | -0.03 | 0.00 | 0.04 | 1.811 | 0.603 | 64.22 | 12.4 |
| 10.6 | 3.14 | 2.98 | 2.74 | -0.32 | -0.09 | 0.00 | 2.29 | 2.07 | 2.23 | 0.10 | -0.02 | 0.05 | 1.822 | 0.604 | 64.86 | 12.6 |
| 10.7 | 3.24 | 3.03 | 2.77 | -0.35 | -0.06 | -0.08 | 2.60 | 2.12 | 2.51 | 0.03 | 0.05 | 0.10 | 1.854 | 0.650 | 70.52 | 13.5 |
| 10.8 | 3.33 | 3.23 | 2.70 | -0.49 | -0.12 | -0.16 | 2.56 | 2.26 | 2.28 | -0.05 | 0.01 | 0.04 | 1.868 | 0.634 | 69.37 | 13.5 |
| 10.9 | 3.10 | 3.02 | 2.91 | -0.33 | -0.05 | -0.16 | 2.67 | 2.43 | 2.55 | -0.09 | 0.09 | 0.02 | 1.865 | 0.683 | 75.46 | 14.0 |
| 11.0 | 3.03 | 2.77 | 2.82 | -0.31 | -0.18 | -0.15 | 2.87 | 2.56 | 2.89 | -0.05 | -0.06 | 0.02 | 1.853 | 0.748 | 83.42 | 14.8 |
| 11.1 | 2.94 | 3.03 | 2.78 | -0.38 | -0.12 | -0.10 | 3.06 | 2.65 | 3.09 | 0.00 | 0.08 | -0.12 | 1.877 | 0.781 | 87.88 | 15.6 |
| 11.2 | 2.88 | 2.95 | 2.43 | -0.32 | -0.05 | -0.08 | 2.99 | 2.71 | 3.06 | -0.04 | -0.13 | -0.06 | 1.839 | 0.794 | 90.10 | 15.4 |
| 11.3 | 2.67 | 2.76 | 2.29 | -0.26 | -0.10 | -0.06 | 3.06 | 2.84 | 3.09 | -0.07 | -0.09 | -0.01 | 1.806 | 0.830 | 95.02 | 15.7 |
| 11.4 | 2.80 | 2.74 | 2.16 | -0.31 | -0.19 | -0.11 | 3.18 | 3.14 | 3.14 | -0.08 | -0.04 | -0.02 | 1.821 | 0.866 | 100.04 | 16.5 |
| 11.5 | 2.64 | 2.67 | 2.07 | -0.28 | -0.24 | -0.01 | 3.33 | 3.18 | 3.10 | -0.07 | -0.12 | -0.05 | 1.803 | 0.889 | 103.65 | 16.7 |
| 11.6 | 2.46 | 2.50 | 2.12 | -0.22 | -0.18 | -0.02 | 3.31 | 3.07 | 3.03 | -0.09 | -0.27 | -0.08 | 1.773 | 0.885 | 104.07 | 16.3 |
| 11.7 | 2.42 | 2.31 | 2.00 | -0.35 | -0.01 | 0.03 | 3.32 | 3.15 | 2.97 | -0.04 | -0.26 | 0.01 | 1.748 | 0.900 | 106.75 | 16.4 |
| 11.8 | 2.36 | 2.46 | 1.97 | -0.25 | -0.01 | -0.01 | 3.28 | 3.06 | 3.15 | -0.05 | -0.21 | 0.11 | 1.755 | 0.902 | 107.85 | 16.5 |
| 11.9 | 2.03 | 2.18 | 1.66 | -0.32 | -0.04 | -0.08 | 3.33 | 3.35 | 3.23 | -0.04 | -0.17 | 0.09 | 1.702 | 0.969 | 116.93 | 17.5 |
| 12.0 | 2.23 | 2.35 | 1.71 | -0.33 | 0.08 | -0.07 | 3.38 | 3.32 | 3.06 | -0.11 | -0.23 | 0.04 | 1.727 | 0.942 | 114.59 | 17.1 |
| 12.1 | 2.01 | 2.08 | 1.66 | -0.33 | 0.09 | -0.19 | 3.76 | 3.47 | 3.24 | -0.21 | -0.25 | -0.02 | 1.717 | 1.017 | 124.66 | 18.4 |
| 12.2 | 2.11 | 1.91 | 1.77 | -0.33 | 0.05 | -0.15 | 3.58 | 3.32 | 2.98 | -0.08 | -0.17 | -0.03 | 1.695 | 0.971 | 120.09 | 17.4 |
| 12.3 | 1.74 | 2.02 | 1.55 | -0.31 | 0.11 | -0.16 | 3.54 | 3.35 | 3.30 | -0.15 | -0.14 | -0.15 | 1.673 | 1.015 | 126.57 | 18.2 |
| 12.4 | 1.71 | 1.83 | 1.38 | -0.36 | 0.14 | -0.03 | 3.39 | 3.58 | 3.18 | -0.07 | -0.19 | -0.09 | 1.642 | 1.030 | 129.45 | 18.4 |
| 12.5 | 1.54 | 1.81 | 1.49 | -0.44 | 0.21 | -0.10 | 3.48 | 3.49 | 3.18 | -0.15 | -0.06 | -0.03 | 1.637 | 1.033 | 130.90 | 18.5 |
| 12.6 | 1.57 | 1.60 | 1.23 | -0.47 | 0.21 | -0.05 | 3.65 | 3.60 | 3.50 | -0.26 | -0.09 | 0.00 | 1.634 | 1.097 | 140.14 | 19.9 |
| 12.7 | 1.33 | 1.52 | 0.98 | -0.54 | 0.20 | -0.01 | 3.84 | 3.99 | 3.30 | -0.40 | 0.02 | -0.11 | 1.612 | 1.150 | 147.98 | 21.1 |
| 12.8 | 0.97 | 0.95 | 0.95 | -0.32 | 0.16 | -0.03 | 3.61 | 3.75 | 3.19 | -0.54 | 0.05 | 0.00 | 1.517 | 1.159 | 150.33 | 21.0 |
| 12.9 | 0.79 | 0.79 | 0.93 | -0.23 | 0.04 | -0.10 | 3.59 | 3.50 | 3.37 | -0.44 | 0.12 | 0.06 | 1.487 | 1.172 | 153.24 | 21.3 |
| 13.0 | 0.80 | 0.62 | 0.57 | -0.13 | 0.10 | -0.18 | 3.54 | 3.46 | 3.14 | -0.42 | 0.12 | 0.00 | 1.433 | 1.179 | 155.38 | 21.6 |
| 13.1 | 0.60 | 0.53 | 0.43 | -0.16 | 0.02 | -0.22 | 3.30 | 3.26 | 3.02 | -0.57 | 0.00 | -0.09 | 1.370 | 1.165 | 154.72 | 21.5 |
| 13.2 | 0.42 | 0.52 | 0.47 | -0.07 | 0.10 | -0.17 | 3.41 | 3.36 | 2.98 | -0.59 | 0.04 | -0.20 | 1.370 | 1.186 | 158.70 | 21.9 |
| 13.3 | 0.46 | 0.62 | 0.39 | -0.01 | 0.06 | -0.09 | 3.24 | 3.21 | 2.93 | -0.40 | 0.08 | -0.19 | 1.352 | 1.157 | 155.92 | 21.3 |
| 13.4 | 0.25 | 0.33 | 0.25 | 0.08 | 0.00 | -0.10 | 3.31 | 3.30 | 2.93 | -0.41 | -0.01 | -0.17 | 1.317 | 1.208 | 164.00 | 22.8 |
| 13.5 | 0.27 | 0.21 | 0.18 | 0.03 | 0.02 | -0.02 | 3.07 | 3.19 | 2.80 | -0.32 | 0.03 | -0.18 | 1.274 | 1.184 | 161.96 | 22.4 |
| 13.6 | 0.19 | 0.06 | 0.14 | 0.08 | -0.06 | 0.02 | 2.93 | 2.98 | 2.61 | -0.35 | 0.03 | -0.14 | 1.219 | 1.164 | 160.47 | 22.3 |
| 13.7 | 0.08 | -0.10 | 0.06 | 0.09 | -0.07 | 0.03 | 2.90 | 2.81 | 2.54 | -0.37 | 0.04 | -0.12 | 1.175 | 1.170 | 162.47 | 22.9 |
| 13.8 | -0.18 | 0.00 | -0.01 | 0.15 | -0.01 | 0.02 | 2.83 | 2.86 | 2.36 | -0.37 | -0.03 | -0.14 | 1.144 | 1.171 | 163.81 | 23.2 |
| 13.9 | 0.02 | -0.01 | 0.08 | 0.20 | -0.06 | 0.06 | 2.57 | 2.55 | 2.23 | -0.27 | 0.01 | -0.11 | 1.114 | 1.101 | 155.14 | 21.5 |
| 14.0 | 0.03 | -0.13 | 0.11 | 0.22 | -0.07 | -0.03 | 2.47 | 2.51 | 2.18 | -0.30 | -0.04 | -0.02 | 1.094 | 1.092 | 154.89 | 21.4 |
| 14.1 | -0.11 | -0.11 | 0.10 | 0.21 | 0.02 | -0.03 | 2.27 | 2.42 | 1.98 | -0.20 | -0.06 | -0.11 | 1.044 | 1.064 | 152.05 | 21.2 |
| 14.2 | -0.05 | -0.11 | 0.15 | 0.19 | 0.08 | 0.04 | 2.33 | 2.42 | 2.20 | -0.13 | -0.05 | -0.07 | 1.076 | 1.078 | 155.12 | 21.3 |
| 14.3 | 0.07 | -0.21 | 0.10 | 0.20 | 0.01 | 0.01 | 2.14 | 2.24 | 2.05 | -0.13 | 0.03 | -0.07 | 1.032 | 1.038 | 150.41 | 20.7 |
| 14.4 | -0.07 | -0.17 | 0.06 | 0.14 | -0.05 | 0.04 | 2.19 | 2.09 | 1.91 | -0.06 | 0.01 | -0.11 | 1.001 | 1.031 | 150.45 | 21.0 |
| 14.5 | 0.03 | -0.17 | 0.12 | 0.16 | 0.02 | 0.03 | 2.02 | 2.01 | 1.78 | -0.09 | -0.03 | -0.04 | 0.983 | 0.987 | 144.99 | 19.8 |
| 14.6 | -0.04 | -0.13 | 0.07 | 0.07 | -0.02 | 0.06 | 2.07 | 1.93 | 1.86 | -0.12 | 0.07 | -0.04 | 0.980 | 0.997 | 147.49 | 20.2 |
| 14.7 | -0.17 | -0.17 | 0.10 | 0.14 | -0.06 | -0.04 | 1.95 | 1.87 | 1.68 | -0.09 | -0.01 | -0.08 | 0.936 | 0.978 | 145.71 | 20.4 |
| 14.8 | -0.13 | -0.16 | 0.13 | 0.10 | -0.04 | 0.03 | 1.83 | 1.75 | 1.70 | -0.01 | -0.04 | -0.07 | 0.923 | 0.953 | 142.90 | 19.9 |
| 15.0 | -0.15 | -0.16 | 0.11 | 0.07 | -0.03 | 0.02 | 1.67 | 1.60 | 1.61 | -0.07 | -0.06 | -0.05 | 0.884 | 0.922 | 140.12 | 19.6 |
| 15.5 | -0.05 | -0.10 | 0.16 | 0.07 | 0.04 | 0.05 | 1.47 | 1.28 | 1.35 | -0.13 | -0.05 | -0.04 | 0.827 | 0.825 | 129.59 | 17.7 |
| 16.0 | 0.13 | 0.17 | 0.27 | 0.10 | 0.05 | 0.06 | 1.18 | 1.00 | 1.17 | -0.02 | -0.02 | -0.06 | 0.812 | 0.686 | 111.22 | 13.5 |
| 16.5 | 0.22 | 0.28 | 0.33 | 0.01 | 0.05 | 0.06 | 1.05 | 0.94 | 1.12 | 0.00 | -0.01 | -0.02 | 0.822 | 0.631 | 105.48 | 11.6 |
| 17.0 | 0.34 | 0.42 | 0.39 | 0.02 | 0.05 | 0.03 | 0.95 | 0.85 | 0.99 | -0.03 | -0.02 | 0.01 | 0.833 | 0.557 | 96.01 | 9.2 |
| 17.5 | 0.51 | 0.59 | 0.52 | 0.02 | 0.04 | 0.01 | 0.80 | 0.76 | 0.85 | -0.02 | 0.00 | 0.02 | 0.868 | 0.462 | 81.98 | 6.3 |
| 18.0 | 0.60 | 0.73 | 0.62 | 0.01 | 0.01 | 0.01 | 0.84 | 0.82 | 0.91 | -0.02 | -0.04 | -0.03 | 0.928 | 0.460 | 83.97 | 5.6 |
| 18.5 | 0.70 | 0.71 | 0.68 | 0.00 | 0.00 | -0.01 | 0.83 | 0.89 | 0.82 | -0.03 | 0.02 | 0.02 | 0.947 | 0.448 | 83.93 | 5.1 |
| 19.0 | 0.72 | 0.75 | 0.70 | 0.02 | 0.00 | 0.01 | 0.84 | 0.86 | 0.83 | -0.03 | -0.01 | -0.01 | 0.958 | 0.438 | 84.44 | 4.8 |
| 19.5 | 0.69 | 0.73 | 0.71 | 0.01 | 0.04 | 0.00 | 0.82 | 0.87 | 0.83 | 0.00 | 0.02 | 0.00 | 0.951 | 0.442 | 87.40 | 5.0 |
| 20.0 | 0.68 | 0.66 | 0.69 | 0.04 | 0.02 | 0.00 | 0.83 | 0.86 | 0.82 | -0.02 | 0.00 | 0.00 | 0.937 | 0.448 | 90.75 | 5.2 |
| 20.5 | 0.62 | 0.67 | 0.67 | 0.04 | 0.03 | 0.01 | 0.80 | 0.79 | 0.77 | -0.03 | 0.01 | -0.01 | 0.914 | 0.429 | 89.04 | 5.0 |
| 21.0 | 0.69 | 0.72 | 0.72 | 0.05 | 0.02 | 0.02 | 0.72 | 0.77 | 0.73 | 0.00 | 0.02 | 0.00 | 0.933 | 0.397 | 84.50 | 4.2 |
| 21.5 | 0.78 | 0.72 | 0.77 | 0.04 | 0.01 | 0.01 | 0.77 | 0.73 | 0.73 | 0.01 | 0.03 | 0.01 | 0.953 | 0.389 | 84.70 | 3.9 |
| 22.0 | 0.76 | 0.79 | 0.79 | 0.02 | -0.01 | 0.01 | 0.74 | 0.69 | 0.74 | 0.03 | 0.01 | -0.02 | 0.959 | 0.377 | 83.99 | 3.6 |
| 22.5 | 0.73 | 0.80 | 0.76 | 0.00 | 0.01 | 0.01 | 0.73 | 0.70 | 0.73 | 0.05 | 0.00 | -0.01 | 0.952 | 0.376 | 85.82 | 3.6 |
| 23.0 | 0.76 | 0.84 | 0.80 | -0.02 | 0.00 | 0.02 | 0.74 | 0.73 | 0.73 | 0.03 | 0.04 | -0.02 | 0.971 | 0.378 | 88.17 | 3.6 |

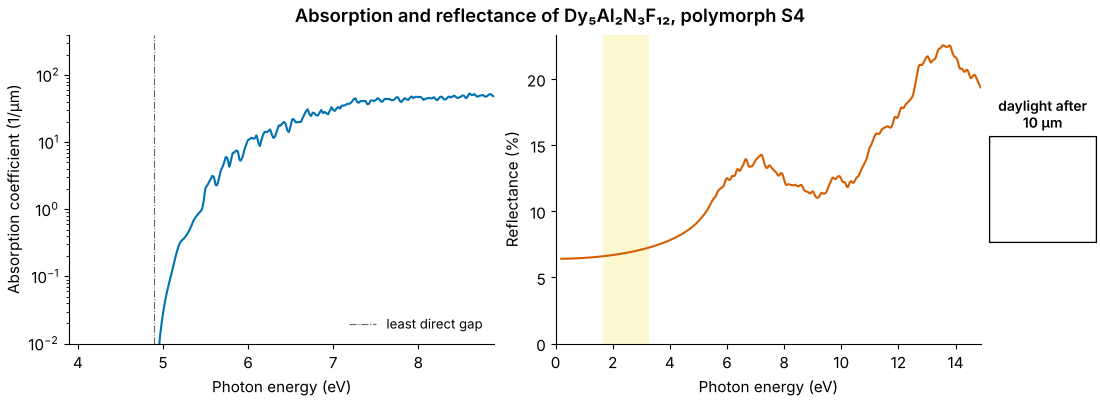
The absorption coefficient of the mean permittivity (left), and the reflectance face on as a mean over polarisations, smoothed by 0.05 eV (middle), moved up by 0.94 eV to HSE06's gap. Yellow marks the visible range. The square is the colour of daylight after 10 µm of the crystal, with no loss to reflection.

Daylight that has passed 10 µm of the crystal has the CIELAB coordinates L* 100, a* 0, b* 0, which is colourless. With no shift it has L* 100, a* 0, b* 0, which is colourless. Daylight and the eye are the CIE's standards, D65 and the observer of 1931.

These are the most prominent peaks of the mean ε₂ between bands below 15 eV, after smoothing by 0.1 eV. The shares are those of the transitions within 0.25 eV of each, by the shells on which they start and end.

| Energy (eV) | ε₂ | Largest shares |
| --- | --- | --- |
| 12.72 | 3.60 | F p → Dy d 53% |

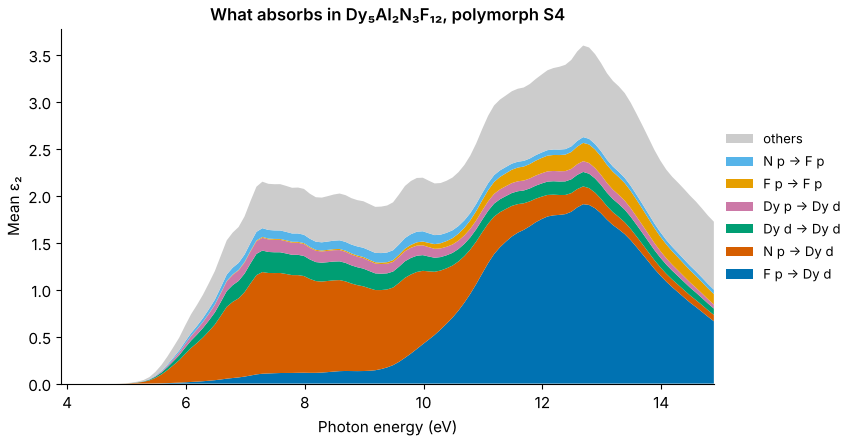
The mean ε₂, moved up by 0.94 eV to HSE06's gap, smoothed by 0.1 eV and split by the shells on which its transitions start and end. The shares are those at the coarser mesh's points, by the states' weights in the atoms' spheres.

#### Energy loss and films

A fast electron loses energy in proportion to −Im(1/ε), which peaks at a plasmon, where ε₁ passes through zero. A peak at which ε₁ stays far from zero comes from transitions between bands, and the main plasmon can lie above the range shown. Local fields, which are left out, move such peaks, and transitions above 30 eV count here only by their static part.

A free-standing film of thickness d passes the share |(1 − r²) e^(iδ) / (1 − r² e^(2iδ))|² of the light, with r = (√ε − 1)/(√ε + 1) and δ = 2π √ε d/λ. The table gives it in %, for the mean permittivity.

| Wavelength (nm) | 50 nm | 200 nm | 1000 nm |
| --- | --- | --- | --- |
| 193 | 30.6 | 1.5 | 0.0 |
| 248 | 82.1 | 99.1 | 91.7 |
| 355 | 74.3 | 99.7 | 93.1 |
| 405 | 76.1 | 82.7 | 75.4 |
| 486 | 79.7 | 77.4 | 99.4 |
| 589 | 83.9 | 93.7 | 88.4 |
| 656 | 86.1 | 99.7 | 92.6 |
| 1064 | 93.7 | 80.1 | 93.1 |
| 1550 | 96.8 | 78.0 | 93.0 |
| 2500 | 98.7 | 85.9 | 81.4 |

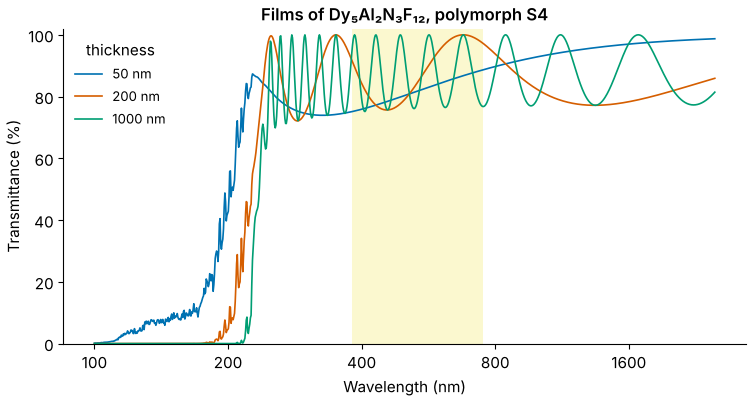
The transmittance of free-standing films of fine grains, with their interference fringes, moved up by 0.94 eV to HSE06's gap. Yellow marks the visible range.

#### Refractive index

Under the gap the principal indices are the roots of the tensor's eigenvalues, and the birefringence is the greatest less the least. The lattice's part, which lowers the index in the infrared, is left out.

| Wavelength (nm) | Least | Middle | Greatest | Mean | Birefringence |
| --- | --- | --- | --- | --- | --- |
| 355 | 1.710 | 1.753 | 1.779 | 1.748 | 0.070 |
| 405 | 1.694 | 1.735 | 1.758 | 1.729 | 0.065 |
| 486 | 1.679 | 1.718 | 1.739 | 1.712 | 0.061 |
| 589 | 1.669 | 1.706 | 1.726 | 1.700 | 0.058 |
| 656 | 1.665 | 1.702 | 1.721 | 1.696 | 0.057 |
| 1064 | 1.655 | 1.690 | 1.709 | 1.684 | 0.054 |
| 1550 | 1.651 | 1.687 | 1.705 | 1.681 | 0.053 |
| 2500 | 1.650 | 1.685 | 1.703 | 1.679 | 0.053 |
| 5000 | 1.649 | 1.684 | 1.702 | 1.678 | 0.053 |

The Abbe number is (n₅₈₉ − 1)/(n₄₈₆ − n₆₅₆) = 0.7003/0.01608 = 44. Infrared phonons and excitons, which are missing, would both lower it.

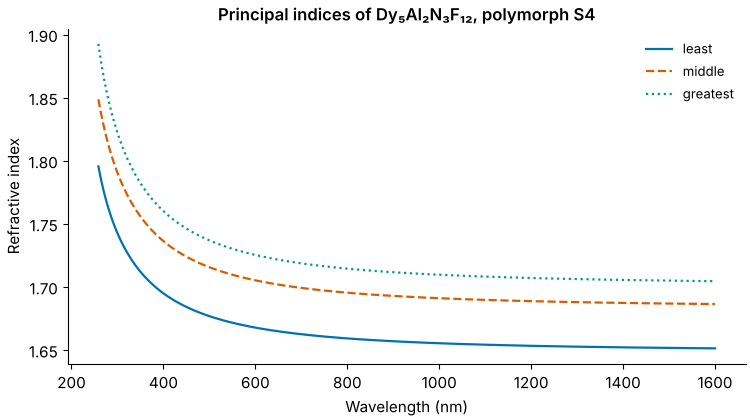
The three principal refractive indices where the crystal doesn't absorb by direct transitions, moved up by 0.94 eV to HSE06's gap. The lattice's part is left out.

Up to 3.67 eV the mean permittivity fits Sellmeier's form n² = 1.7813 + 1.0345 λ²/(λ² − 0.02366), with λ in µm, and misses by 9.3e-05 as a root mean square. From it come the group index, n − λ dn/dλ, and the dispersion of the group velocity, λ³/(2πc²) d²n/dλ². The lattice's part, which turns the dispersion negative in the infrared, is left out.

| Wavelength (nm) | Index | Group index | Dispersion (fs²/mm) |
| --- | --- | --- | --- |
| 355 | 1.748 | 1.916 | 405 |
| 405 | 1.729 | 1.847 | 305 |
| 486 | 1.712 | 1.787 | 219 |
| 589 | 1.700 | 1.748 | 163 |
| 656 | 1.696 | 1.733 | 140 |
| 1064 | 1.685 | 1.698 | 78 |
| 1550 | 1.681 | 1.687 | 52 |
| 2500 | 1.679 | 1.682 | 31 |

#### Excitons

The band structure's run gave the edges' curvatures along x, y and z, as inverse masses in units of the free electron's: 2.289, 0.021, 0.000 for holes and 1.722, 1.900, 1.449 for electrons. Their means are 0.770 and 1.690, so the reduced mass is μ = 1/(0.770 + 1.690) = 0.406. With the electronic permittivity ε = 2.82, the hydrogen model binds an exciton by 13.606 eV × μ/ε² = 698 meV, at a radius of 0.529 Å × ε/μ = 3.7 Å. That radius is under 8 Å, the least at which the model is trusted here, so the number only says that the exciton is tightly bound.

#### Error bars

Each value was found again from the coarser mesh's spectrum, and with the gap raised by its own error bar. Its error bar is the root of the sum of the two changes' squares. That covers the sampling of the Brillouin zone alone. The last column has each value with r²SCAN+rVV10's own gap, and so shows how much it hangs on the functional. Neither covers excitons, local fields or the lattice's motion.

|  | Finer mesh | Coarser mesh | Gap raised by its error bar | ± | With no shift |
| --- | --- | --- | --- | --- | --- |
| Mean electronic permittivity after the shift | 2.816 | 2.826 | 2.815 | 0.011 | 2.978 |
| Least principal permittivity | 2.718 | 2.730 | 2.718 | 0.012 | 2.864 |
| Greatest principal permittivity | 2.895 | 2.903 | 2.894 | 0.009 | 3.071 |
| Mean index at 589 nm | 1.7003 | 1.7036 | 1.7000 | 0.0033 | 1.7571 |
| Birefringence at 589 nm without local fields | 0.0578 | 0.0567 | 0.0577 | 0.0010 | 0.0679 |
| Abbe number | 43.6 | 43.5 | 43.6 | 0.1 | 32.3 |
| Energy at which absorption first reaches 1 per µm (eV) | 5.460 | 5.458 | 5.464 | 0.005 | 4.540 |
| Absorption 0.5 eV above the least direct gap (1/µm) | 0.80 | 0.70 | 0.80 | 0.10 | 0.65 |
| Absorption 1 eV above the least direct gap (1/µm) | 5.79 | 6.06 | 5.69 | 0.29 | 4.58 |
| Reflectance at 589 nm (%) | 6.73 | 6.77 | 6.72 | 0.05 | 7.54 |

The error bar of HSE06's gaps is the 0.0069 eV between its two meshes, and covers the mesh alone.

#### Limits

The shift rests on HSE06. Another hybrid can give another gap, which the error bars don't cover.

The exciton's radius is too small for the hydrogen model, so its binding is only a rough size.

Local fields differ between the axes, so they can change the birefringence by far more than its error bar here. A self-consistent response to a field includes them, and this spectrum doesn't.



```

mean index at 589 nm: 1.741, not 1.700 (2% more)
local fields are still left out, and the other values, tables and pictures keep the first bands
wall time: 744 s on 16 CPU cores (AMD EPYC)
```

Further known sources of error: the limited number of empty bands.

## Carrier masses of Dy5Al2N3F12 (S4)

The bands are VASP's, in r²SCAN, with a Hubbard U where the polymorph has one.

The values are those of state S4, which stands for the polymorph.

### The bands

The cell, in Å, is the one relaxed in r²SCAN+rVV10, with 44 atoms. Tensors below are in its Cartesian frame, directions in square brackets are the nearest short multiples of its vectors, within 8°, and k-points are fractions of its reciprocal vectors.

```
    5.4421     0.0012    -0.0032
    0.7225     7.7301    -0.0089
    0.2645     2.0721    13.7082
```

The density was found in r²SCAN without spin–orbit coupling, in VASP, with plane waves to 500 eV on a 5×4×2 mesh. rVV10, which serves the forces, is left out.

VASP printed these iterations, with the energy, its change and the residuals:

```
       N       E                     dE             d eps       ncg     rms          rms(c)
DAV:   1    -0.635705043916E+03   -0.63571E+03   -0.96720E+00 11800   0.163E+01    0.556E+00
DAV:   2    -0.635687218546E+03    0.17825E-01   -0.12390E+00 11992   0.500E+00    0.431E+00
DAV:   3    -0.635674252109E+03    0.12966E-01   -0.28410E-01 12856   0.252E+00    0.233E+00
DAV:   4    -0.635671179215E+03    0.30729E-02   -0.10756E-01 12552   0.198E+00    0.873E-01
DAV:   5    -0.635666090743E+03    0.50885E-02   -0.17278E-02 12440   0.670E-01    0.244E-01
DAV:   6    -0.635666688955E+03   -0.59821E-03   -0.71150E-03 11928   0.434E-01    0.154E-01
DAV:   7    -0.635666754395E+03   -0.65440E-04   -0.65477E-04 10392   0.111E-01    0.129E-01
DAV:   8    -0.635666532903E+03    0.22149E-03   -0.27528E-04  9112   0.178E-01    0.622E-02
DAV:   9    -0.635666488283E+03    0.44621E-04   -0.75004E-04 11544   0.180E-01    0.429E-02
DAV:  10    -0.635666435731E+03    0.52552E-04   -0.22976E-04  7560   0.955E-02    0.381E-02
DAV:  11    -0.635666435699E+03    0.31599E-07   -0.26033E-05  5584   0.227E-02
   1 F= -.63566644E+03 E0= -.63566644E+03  d E =-.465921E-11
```

Transport needs the bands' slopes within a few kT of each edge, which a uniform mesh smooths over where a valley is narrow. So the levels were found on an 8×6×4 mesh, and its spacing was then halved, up to three times, wherever a band bends sharply near an edge. That gave 232 distinct k-points, 100 of them on the uniform mesh. 7 valence and 11 conduction bands come within 1.2 eV of the edges, and BoltzTraP2 fitted each by a Fourier series that reaches 101 Å in real space. The density, the levels and the fit took 3512 s on 16 CPUs (AMD EPYC).

These are the levels in eV that VASP returned at the 160 k-points that come nearest to either edge, with the nearest first. V1 is the highest valence level and C1 the lowest conduction level.

| k | V3 | V2 | V1 | C1 | C2 | C3 |
| --- | --- | --- | --- | --- | --- | --- |
| (0, 0, 0) | 2.5040 | 2.8484 | 3.1940 | 7.2361 | 7.4260 | 7.6869 |
| (0, 0, 0.25) | 2.5042 | 2.8483 | 3.1940 | 7.2976 | 7.4255 | 7.6577 |
| (0, 0, 0.5) | 2.5044 | 2.8483 | 3.1940 | 7.3825 | 7.4259 | 7.6218 |
| (0, 0, 0.125) | 2.5040 | 2.8484 | 3.1940 | 7.2527 | 7.4258 | 7.6775 |
| (0, 0, 0.375) | 2.5043 | 2.8483 | 3.1940 | 7.3537 | 7.4254 | 7.6351 |
| (0, 0.083, 0) | 2.5101 | 2.8389 | 3.1937 | 7.2680 | 7.4320 | 7.6939 |
| (0, 0.083, 0.125) | 2.5101 | 2.8389 | 3.1937 | 7.2787 | 7.4318 | 7.6783 |
| (0, 0.083, 0.25) | 2.5102 | 2.8389 | 3.1937 | 7.3172 | 7.4331 | 7.6582 |
| (0, 0.083, 0.375) | 2.5104 | 2.8388 | 3.1937 | 7.3662 | 7.4398 | 7.6387 |
| (0, 0.083, 0.5) | 2.5104 | 2.8388 | 3.1937 | 7.3907 | 7.4527 | 7.6300 |
| (0, 0.083, −0.375) | 2.5104 | 2.8388 | 3.1937 | 7.3776 | 7.4454 | 7.6489 |
| (0, 0.083, −0.25) | 2.5103 | 2.8389 | 3.1937 | 7.3331 | 7.4359 | 7.6754 |
| (0, 0.083, −0.125) | 2.5101 | 2.8389 | 3.1937 | 7.2886 | 7.4330 | 7.6931 |
| (0, 0.167, 0.25) | 2.5178 | 2.8115 | 3.1930 | 7.3803 | 7.4627 | 7.6743 |
| (0, 0.167, 0.5) | 2.5179 | 2.8115 | 3.1930 | 7.4109 | 7.5266 | 7.6500 |
| (0, 0.167, 0.375) | 2.5179 | 2.8115 | 3.1930 | 7.4026 | 7.4917 | 7.6579 |
| (0, 0.167, 0) | 2.5177 | 2.8115 | 3.1929 | 7.3532 | 7.4531 | 7.7091 |
| (0, 0.167, −0.25) | 2.5178 | 2.8115 | 3.1929 | 7.3965 | 7.4828 | 7.7003 |
| (0, 0.167, 0.125) | 2.5177 | 2.8115 | 3.1929 | 7.3571 | 7.4532 | 7.6922 |
| (0, 0.167, −0.375) | 2.5179 | 2.8115 | 3.1929 | 7.4093 | 7.5187 | 7.6702 |
| (0, 0.167, −0.125) | 2.5177 | 2.8115 | 3.1929 | 7.3714 | 7.4604 | 7.7159 |
| (0, 0.25, 0.25) | 2.5164 | 2.7697 | 3.1923 | 7.4328 | 7.5398 | 7.7074 |
| (0, 0.25, 0.375) | 2.5164 | 2.7697 | 3.1923 | 7.4344 | 7.5761 | 7.6960 |
| (0, 0.25, 0.5) | 2.5165 | 2.7697 | 3.1923 | 7.4357 | 7.6161 | 7.6824 |
| (0, 0.25, −0.375) | 2.5164 | 2.7697 | 3.1923 | 7.4365 | 7.6260 | 7.6810 |
| (0, 0.25, 0) | 2.5163 | 2.7697 | 3.1922 | 7.4331 | 7.5222 | 7.7257 |
| (0, 0.25, 0.125) | 2.5163 | 2.7697 | 3.1922 | 7.4318 | 7.5201 | 7.7182 |
| (0, 0.25, −0.25) | 2.5164 | 2.7697 | 3.1922 | 7.4367 | 7.5886 | 7.7038 |
| (0, 0.25, −0.125) | 2.5163 | 2.7697 | 3.1922 | 7.4356 | 7.5470 | 7.7219 |
| (0, 0.333, 0) | 2.5046 | 2.7206 | 3.1919 | 7.4653 | 7.6155 | 7.7705 |
| (0, 0.333, 0.25) | 2.5047 | 2.7207 | 3.1919 | 7.4609 | 7.6130 | 7.7827 |
| (0, 0.333, 0.5) | 2.5048 | 2.7207 | 3.1919 | 7.4589 | 7.6484 | 7.7647 |
| (0, 0.333, −0.25) | 2.5047 | 2.7206 | 3.1919 | 7.4626 | 7.6637 | 7.7359 |
| (0, 0.5, 0.25) | 2.4772 | 2.6588 | 3.1919 | 7.4858 | 7.6492 | 7.8610 |
| (0, 0.5, 0.5) | 2.4772 | 2.6590 | 3.1919 | 7.4820 | 7.6512 | 7.8833 |
| (0, 0.333, 0.125) | 2.5047 | 2.7206 | 3.1919 | 7.4635 | 7.6069 | 7.7814 |
| (0, 0.333, 0.375) | 2.5047 | 2.7208 | 3.1919 | 7.4591 | 7.6287 | 7.7776 |
| (0, 0.333, −0.375) | 2.5047 | 2.7207 | 3.1919 | 7.4603 | 7.6655 | 7.7447 |
| (0, 0.333, −0.125) | 2.5047 | 2.7206 | 3.1919 | 7.4648 | 7.6385 | 7.7511 |
| (0, 0.417, 0.375) | 2.4874 | 2.6774 | 3.1919 | 7.4764 | 7.6441 | 7.8639 |
| (0, 0.417, 0.5) | 2.4874 | 2.6774 | 3.1919 | 7.4758 | 7.6515 | 7.8470 |
| (0, 0.417, −0.375) | 2.4874 | 2.6773 | 3.1919 | 7.4771 | 7.6582 | 7.8273 |
| (0, 0.5, 0.375) | 2.4772 | 2.6590 | 3.1919 | 7.4830 | 7.6508 | 7.8730 |
| (0, 0.5, 0) | 2.4772 | 2.6587 | 3.1918 | 7.4901 | 7.6455 | 7.8603 |
| (0, 0.417, 0) | 2.4873 | 2.6771 | 3.1918 | 7.4835 | 7.6427 | 7.8434 |
| (0, 0.417, 0.125) | 2.4873 | 2.6772 | 3.1918 | 7.4819 | 7.6377 | 7.8662 |
| (0, 0.417, 0.25) | 2.4874 | 2.6773 | 3.1918 | 7.4789 | 7.6387 | 7.8706 |
| (0, 0.417, −0.25) | 2.4874 | 2.6772 | 3.1918 | 7.4798 | 7.6592 | 7.8164 |
| (0, 0.417, −0.125) | 2.4873 | 2.6771 | 3.1918 | 7.4826 | 7.6522 | 7.8226 |
| (0, 0.5, 0.125) | 2.4772 | 2.6587 | 3.1918 | 7.4888 | 7.6468 | 7.8581 |
| (0.062, 0, 0) | 2.5003 | 2.8435 | 3.1492 | 7.2684 | 7.4264 | 7.6871 |
| (0.062, 0, 0.375) | 2.5007 | 2.8434 | 3.1493 | 7.3710 | 7.4322 | 7.6555 |
| (0.062, 0, 0.5) | 2.5008 | 2.8434 | 3.1493 | 7.3853 | 7.4494 | 7.6339 |
| (0.062, 0, −0.375) | 2.5007 | 2.8434 | 3.1493 | 7.3661 | 7.4447 | 7.6329 |
| (0.062, −0.083, 0) | 2.5071 | 2.8227 | 3.1493 | 7.3051 | 7.4390 | 7.6937 |
| (0.062, −0.083, 0.125) | 2.5072 | 2.8227 | 3.1493 | 7.3236 | 7.4394 | 7.7055 |
| (0.062, −0.083, 0.25) | 2.5074 | 2.8226 | 3.1493 | 7.3611 | 7.4453 | 7.6951 |
| (0.062, −0.083, 0.375) | 2.5075 | 2.8226 | 3.1493 | 7.3912 | 7.4664 | 7.6681 |
| (0.062, −0.083, 0.5) | 2.5076 | 2.8226 | 3.1493 | 7.3962 | 7.4861 | 7.6371 |
| (0.062, −0.083, −0.375) | 2.5075 | 2.8226 | 3.1493 | 7.3813 | 7.4695 | 7.6336 |
| (0.062, −0.083, −0.25) | 2.5074 | 2.8227 | 3.1493 | 7.3468 | 7.4495 | 7.6500 |
| (0.062, −0.083, −0.125) | 2.5072 | 2.8227 | 3.1493 | 7.3144 | 7.4416 | 7.6717 |
| (0.062, 0, 0.125) | 2.5004 | 2.8435 | 3.1492 | 7.2841 | 7.4250 | 7.6892 |
| (0.062, 0, 0.25) | 2.5005 | 2.8434 | 3.1492 | 7.3252 | 7.4251 | 7.6760 |
| (0.062, 0, −0.25) | 2.5006 | 2.8435 | 3.1492 | 7.3229 | 7.4338 | 7.6493 |
| (0.062, 0, −0.125) | 2.5004 | 2.8435 | 3.1492 | 7.2833 | 7.4288 | 7.6698 |
| (0.062, −0.167, 0) | 2.5150 | 2.7861 | 3.1489 | 7.3845 | 7.4717 | 7.7042 |
| (0.062, −0.167, 0.125) | 2.5151 | 2.7861 | 3.1489 | 7.3971 | 7.4809 | 7.7163 |
| (0.062, −0.167, 0.25) | 2.5152 | 2.7861 | 3.1489 | 7.4121 | 7.5080 | 7.7087 |
| (0.062, −0.167, 0.375) | 2.5153 | 2.7861 | 3.1489 | 7.4189 | 7.5466 | 7.6817 |
| (0.062, −0.167, 0.5) | 2.5153 | 2.7861 | 3.1489 | 7.4192 | 7.5645 | 7.6504 |
| (0.062, −0.167, −0.375) | 2.5153 | 2.7861 | 3.1489 | 7.4140 | 7.5328 | 7.6503 |
| (0.062, −0.167, −0.25) | 2.5152 | 2.7861 | 3.1489 | 7.4016 | 7.4942 | 7.6660 |
| (0.062, −0.167, −0.125) | 2.5150 | 2.7861 | 3.1489 | 7.3871 | 7.4753 | 7.6849 |
| (0.062, 0.083, 0.5) | 2.5070 | 2.8460 | 3.1486 | 7.3893 | 7.4643 | 7.6446 |
| (0.062, 0.083, 0) | 2.5067 | 2.8461 | 3.1485 | 7.2919 | 7.4273 | 7.6915 |
| (0.062, 0.083, 0.125) | 2.5067 | 2.8461 | 3.1485 | 7.3021 | 7.4256 | 7.6853 |
| (0.062, 0.083, 0.25) | 2.5068 | 2.8460 | 3.1485 | 7.3374 | 7.4269 | 7.6710 |
| (0.062, 0.083, 0.375) | 2.5069 | 2.8460 | 3.1485 | 7.3767 | 7.4393 | 7.6556 |
| (0.062, 0.083, −0.375) | 2.5070 | 2.8460 | 3.1485 | 7.3791 | 7.4601 | 7.6505 |
| (0.062, 0.083, −0.25) | 2.5069 | 2.8460 | 3.1485 | 7.3475 | 7.4408 | 7.6672 |
| (0.062, 0.083, −0.125) | 2.5067 | 2.8461 | 3.1485 | 7.3101 | 7.4313 | 7.6832 |
| (0.062, −0.25, 0) | 2.5131 | 2.7393 | 3.1485 | 7.4456 | 7.5546 | 7.7165 |
| (0.062, −0.25, 0.125) | 2.5132 | 2.7393 | 3.1485 | 7.4468 | 7.5760 | 7.7139 |
| (0.062, −0.25, 0.25) | 2.5132 | 2.7393 | 3.1485 | 7.4472 | 7.6123 | 7.7010 |
| (0.062, −0.25, 0.375) | 2.5133 | 2.7393 | 3.1485 | 7.4468 | 7.6482 | 7.6813 |
| (0.062, −0.25, 0.5) | 2.5133 | 2.7393 | 3.1485 | 7.4461 | 7.6453 | 7.6795 |
| (0.062, −0.25, −0.375) | 2.5133 | 2.7393 | 3.1485 | 7.4454 | 7.6092 | 7.6919 |
| (0.062, −0.25, −0.25) | 2.5132 | 2.7393 | 3.1485 | 7.4447 | 7.5747 | 7.7015 |
| (0.062, −0.25, −0.125) | 2.5132 | 2.7393 | 3.1485 | 7.4446 | 7.5544 | 7.7105 |
| (0.062, −0.333, 0.5) | 2.5003 | 2.6928 | 3.1482 | 7.4689 | 7.6542 | 7.7627 |
| (0.062, −0.333, −0.375) | 2.5003 | 2.6928 | 3.1482 | 7.4693 | 7.6378 | 7.7768 |
| (0.062, −0.333, −0.25) | 2.5003 | 2.6927 | 3.1482 | 7.4708 | 7.6254 | 7.7799 |
| (0.062, −0.333, −0.125) | 2.5002 | 2.6927 | 3.1482 | 7.4728 | 7.6213 | 7.7737 |
| (0.062, −0.333, 0) | 2.5002 | 2.6926 | 3.1481 | 7.4739 | 7.6296 | 7.7595 |
| (0.062, −0.333, 0.125) | 2.5002 | 2.6927 | 3.1481 | 7.4732 | 7.6499 | 7.7407 |
| (0.062, −0.333, 0.25) | 2.5002 | 2.6928 | 3.1481 | 7.4714 | 7.6712 | 7.7281 |
| (0.062, −0.333, 0.375) | 2.5002 | 2.6928 | 3.1481 | 7.4697 | 7.6700 | 7.7404 |
| (0.062, −0.417, 0.375) | 2.4836 | 2.6637 | 3.1479 | 7.4820 | 7.6563 | 7.8059 |
| (0.062, −0.417, 0.5) | 2.4837 | 2.6637 | 3.1479 | 7.4812 | 7.6493 | 7.8250 |
| (0.062, −0.417, −0.375) | 2.4837 | 2.6636 | 3.1479 | 7.4821 | 7.6419 | 7.8422 |
| (0.062, −0.417, −0.25) | 2.4838 | 2.6635 | 3.1479 | 7.4843 | 7.6370 | 7.8482 |
| (0.062, −0.417, −0.125) | 2.4838 | 2.6634 | 3.1479 | 7.4866 | 7.6368 | 7.8386 |
| (0.062, −0.417, 0) | 2.4837 | 2.6634 | 3.1478 | 7.4876 | 7.6423 | 7.8190 |
| (0.062, −0.417, 0.125) | 2.4836 | 2.6635 | 3.1478 | 7.4865 | 7.6516 | 7.8012 |
| (0.062, −0.417, 0.25) | 2.4835 | 2.6636 | 3.1478 | 7.4841 | 7.6580 | 7.7956 |
| (0.062, 0.167, 0.375) | 2.5158 | 2.8301 | 3.1475 | 7.4010 | 7.4895 | 7.6679 |
| (0.062, 0.167, 0.5) | 2.5158 | 2.8301 | 3.1475 | 7.4043 | 7.5268 | 7.6619 |
| (0.062, 0.167, −0.375) | 2.5158 | 2.8301 | 3.1475 | 7.4024 | 7.5261 | 7.6750 |
| (0.062, 0.167, 0) | 2.5155 | 2.8302 | 3.1474 | 7.3660 | 7.4467 | 7.7037 |
| (0.062, 0.167, 0.125) | 2.5156 | 2.8302 | 3.1474 | 7.3699 | 7.4449 | 7.6932 |
| (0.062, 0.167, 0.25) | 2.5156 | 2.8302 | 3.1474 | 7.3879 | 7.4561 | 7.6801 |
| (0.062, 0.167, −0.25) | 2.5157 | 2.8301 | 3.1474 | 7.3946 | 7.4904 | 7.6975 |
| (0.062, 0.167, −0.125) | 2.5156 | 2.8302 | 3.1474 | 7.3789 | 7.4598 | 7.7071 |
| (0.062, 0.5, 0) | 2.4809 | 2.6683 | 3.1474 | 7.4878 | 7.6381 | 7.8379 |
| (0.062, 0.5, 0.125) | 2.4807 | 2.6685 | 3.1474 | 7.4862 | 7.6408 | 7.8288 |
| (0.062, 0.5, 0.25) | 2.4807 | 2.6686 | 3.1474 | 7.4834 | 7.6437 | 7.8296 |
| (0.062, 0.5, 0.375) | 2.4808 | 2.6687 | 3.1474 | 7.4810 | 7.6447 | 7.8403 |
| (0.062, 0.5, 0.5) | 2.4809 | 2.6687 | 3.1474 | 7.4803 | 7.6438 | 7.8553 |
| (0.062, 0.5, −0.375) | 2.4810 | 2.6686 | 3.1474 | 7.4816 | 7.6420 | 7.8657 |
| (0.062, 0.5, −0.25) | 2.4811 | 2.6684 | 3.1474 | 7.4842 | 7.6397 | 7.8640 |
| (0.062, 0.5, −0.125) | 2.4810 | 2.6683 | 3.1474 | 7.4869 | 7.6379 | 7.8519 |
| (0.062, 0.417, 0.375) | 2.4920 | 2.7048 | 3.1469 | 7.4684 | 7.6349 | 7.8426 |
| (0.062, 0.417, 0.5) | 2.4921 | 2.7047 | 3.1469 | 7.4677 | 7.6405 | 7.8425 |
| (0.062, 0.417, −0.375) | 2.4921 | 2.7046 | 3.1469 | 7.4692 | 7.6442 | 7.8381 |
| (0.062, 0.417, −0.25) | 2.4921 | 2.7045 | 3.1469 | 7.4720 | 7.6433 | 7.8376 |
| (0.062, 0.417, 0) | 2.4919 | 2.7045 | 3.1468 | 7.4758 | 7.6308 | 7.8321 |
| (0.062, 0.417, 0.125) | 2.4919 | 2.7046 | 3.1468 | 7.4741 | 7.6281 | 7.8306 |
| (0.062, 0.417, 0.25) | 2.4919 | 2.7047 | 3.1468 | 7.4709 | 7.6301 | 7.8362 |
| (0.062, 0.417, −0.125) | 2.4920 | 2.7045 | 3.1468 | 7.4749 | 7.6374 | 7.8396 |
| (0.062, 0.25, 0.5) | 2.5160 | 2.7976 | 3.1467 | 7.4253 | 7.6054 | 7.6891 |
| (0.062, 0.25, 0) | 2.5157 | 2.7976 | 3.1466 | 7.4275 | 7.5228 | 7.7217 |
| (0.062, 0.25, 0.125) | 2.5157 | 2.7977 | 3.1466 | 7.4267 | 7.5184 | 7.7160 |
| (0.062, 0.25, 0.25) | 2.5158 | 2.7976 | 3.1466 | 7.4260 | 7.5365 | 7.7078 |
| (0.062, 0.25, 0.375) | 2.5159 | 2.7976 | 3.1466 | 7.4254 | 7.5701 | 7.6986 |
| (0.062, 0.25, −0.375) | 2.5159 | 2.7975 | 3.1466 | 7.4259 | 7.6174 | 7.6890 |
| (0.062, 0.25, −0.25) | 2.5159 | 2.7975 | 3.1466 | 7.4268 | 7.5894 | 7.7068 |
| (0.062, 0.25, −0.125) | 2.5158 | 2.7976 | 3.1466 | 7.4275 | 7.5497 | 7.7208 |
| (0.062, 0.333, 0.375) | 2.5064 | 2.7529 | 3.1465 | 7.4484 | 7.6192 | 7.7747 |
| (0.062, 0.333, 0.5) | 2.5064 | 2.7529 | 3.1465 | 7.4478 | 7.6357 | 7.7650 |
| (0.062, 0.333, −0.375) | 2.5065 | 2.7528 | 3.1465 | 7.4491 | 7.6470 | 7.7566 |
| (0.062, 0.333, −0.25) | 2.5064 | 2.7527 | 3.1465 | 7.4517 | 7.6433 | 7.7577 |
| (0.062, 0.333, 0) | 2.5062 | 2.7528 | 3.1464 | 7.4554 | 7.6064 | 7.7816 |
| (0.062, 0.333, 0.125) | 2.5062 | 2.7529 | 3.1464 | 7.4538 | 7.5992 | 7.7851 |
| (0.062, 0.333, 0.25) | 2.5063 | 2.7529 | 3.1464 | 7.4508 | 7.6050 | 7.7822 |
| (0.062, 0.333, −0.125) | 2.5063 | 2.7528 | 3.1464 | 7.4544 | 7.6249 | 7.7702 |
| (0.125, 0, 0) | 2.4931 | 2.8292 | 3.0237 | 7.3501 | 7.4366 | 7.6841 |
| (0.5, 0.167, 0.5) | 2.4135 | 2.5616 | 2.7109 | 7.3717 | 7.6011 | 7.7626 |
| (0.5, 0.167, −0.25) | 2.4135 | 2.5617 | 2.7110 | 7.3721 | 7.6043 | 7.7609 |
| (0.5, 0.167, 0.25) | 2.4135 | 2.5615 | 2.7109 | 7.3722 | 7.6130 | 7.7580 |
| (0.5, 0.167, 0) | 2.4135 | 2.5616 | 2.7109 | 7.3726 | 7.6164 | 7.7559 |
| (0.125, 0, −0.25) | 2.4934 | 2.8291 | 3.0237 | 7.3728 | 7.4722 | 7.6466 |
| (0.375, 0.167, −0.25) | 2.4189 | 2.5717 | 2.7735 | 7.3743 | 7.5453 | 7.7562 |
| (0.5, 0, 0) | 2.3711 | 2.5636 | 2.6893 | 7.3753 | 7.5959 | 7.7508 |
| (0.5, 0, 0.25) | 2.3712 | 2.5637 | 2.6894 | 7.3753 | 7.5881 | 7.7508 |
| (0.5, 0, 0.5) | 2.3713 | 2.5638 | 2.6895 | 7.3753 | 7.5805 | 7.7508 |
| (0.375, 0, −0.25) | 2.4255 | 2.5554 | 2.7221 | 7.3773 | 7.5917 | 7.7516 |
| (0.375, 0.167, 0.5) | 2.4187 | 2.5719 | 2.7733 | 7.3773 | 7.5435 | 7.7559 |
| (0.375, 0, 0.5) | 2.4252 | 2.5557 | 2.7218 | 7.3780 | 7.5901 | 7.7468 |
| (0.375, 0.333, −0.25) | 2.4542 | 2.5806 | 2.7903 | 7.3785 | 7.5574 | 7.7789 |

BoltzTraP2 returned 3.1940 eV for the valence band's top and 7.2361 eV for the conduction band's bottom. Their difference is a gap of 4.042 eV, against 3.959 eV in the run that relaxed the cell, which had rVV10 and other settings. The gap is left as it is, with no hybrid's correction.

A series can swing between its points, so 28 further k-points beside the edges were calculated and kept out of the fit:

| k | V1 calculated | V1 fitted | C1 calculated | C1 fitted |
| --- | --- | --- | --- | --- |
| (0.004, −0.012, −0.011) | 3.1939 | 3.1938 | 7.2370 | 7.2369 |
| (−0.02, −0.009, 0.028) | 3.1895 | 3.1897 | 7.2404 | 7.2401 |
| (−0.012, 0.032, −0.071) | 3.1923 | 3.1923 | 7.2492 | 7.2488 |
| (−0.051, 0.059, 0.057) | 3.1639 | 3.1641 | 7.2790 | 7.2784 |
| (0.004, −0.012, 0.239) | 3.1939 | 3.1938 | 7.2950 | 7.2949 |
| (−0.02, −0.009, 0.278) | 3.1895 | 3.1897 | 7.3135 | 7.3137 |
| (−0.012, 0.032, 0.179) | 3.1923 | 3.1923 | 7.2727 | 7.2722 |
| (−0.051, 0.059, 0.307) | 3.1640 | 3.1641 | 7.3472 | 7.3476 |
| (0.004, −0.012, 0.489) | 3.1939 | 3.1938 | 7.3827 | 7.3826 |
| (−0.02, −0.009, −0.472) | 3.1895 | 3.1898 | 7.3816 | 7.3812 |
| (−0.012, 0.032, 0.429) | 3.1923 | 3.1923 | 7.3729 | 7.3727 |
| (−0.051, 0.059, −0.443) | 3.1640 | 3.1641 | 7.3899 | 7.3898 |
| (0.004, 0.155, −0.011) | 3.1929 | 3.1930 | 7.3394 | 7.3400 |
| (−0.02, 0.158, 0.028) | 3.1888 | 3.1882 | 7.3475 | 7.3480 |
| (−0.012, 0.199, −0.071) | 3.1911 | 3.1906 | 7.3989 | 7.3973 |
| (−0.051, 0.226, 0.057) | 3.1630 | 3.1627 | 7.4282 | 7.4270 |
| (0.004, 0.155, 0.239) | 3.1929 | 3.1931 | 7.3672 | 7.3680 |
| (−0.02, 0.158, 0.278) | 3.1888 | 3.1883 | 7.3837 | 7.3837 |
| (−0.012, 0.199, 0.179) | 3.1911 | 3.1907 | 7.3988 | 7.3972 |
| (−0.051, 0.226, 0.307) | 3.1631 | 3.1627 | 7.4330 | 7.4331 |
| (0.129, −0.012, −0.011) | 3.0145 | 3.0152 | 7.3567 | 7.3559 |
| (0.105, −0.009, 0.028) | 3.0706 | 3.0687 | 7.3245 | 7.3268 |
| (0.113, 0.032, −0.071) | 3.0530 | 3.0516 | 7.3364 | 7.3364 |
| (0.074, 0.059, 0.057) | 3.1313 | 3.1306 | 7.2917 | 7.2917 |
| (−0.496, 0.155, −0.011) | 2.7070 | 2.7074 | 7.3729 | 7.3728 |
| (0.48, 0.158, 0.028) | 2.7178 | 2.7164 | 7.3719 | 7.3723 |
| (0.488, 0.199, −0.071) | 2.7234 | 2.7224 | 7.3715 | 7.3719 |
| (0.449, 0.226, 0.057) | 2.7487 | 2.7474 | 7.3715 | 7.3728 |

Over all the bands, weighted by how near each level is to its edge, the root mean square miss is 0.6 meV. The series doesn't overshoot the calculated edges.

### Valleys and band edges

A valley is a minimum of a band's distance from the gap. Minima with a barrier of under 15 meV between them count as one valley, which is placed at a point of symmetry if it holds one, and its depth is that of its lowest point. These lie within 0.3 eV of their edge. Copies are those that symmetry makes, less any that are joined in that way, and more copies or bands hold more carriers at the same energy.

| Carriers | k | Depth (eV) | Copies | Bands |
| --- | --- | --- | --- | --- |
| holes | (0, 0, 0) | 0.000 | 1 | 1 |
| electrons | (0, 0, 0) | 0.000 | 1 | 1 |
| electrons | (0.5, 0, 0) | 0.133 | 1 | 1 |
| electrons | (0, 0, 0.5) | 0.186 | 1 | 1 |

The highest valence band is 0.51 eV wide among the calculated points, and the lowest conduction band 0.25 eV.

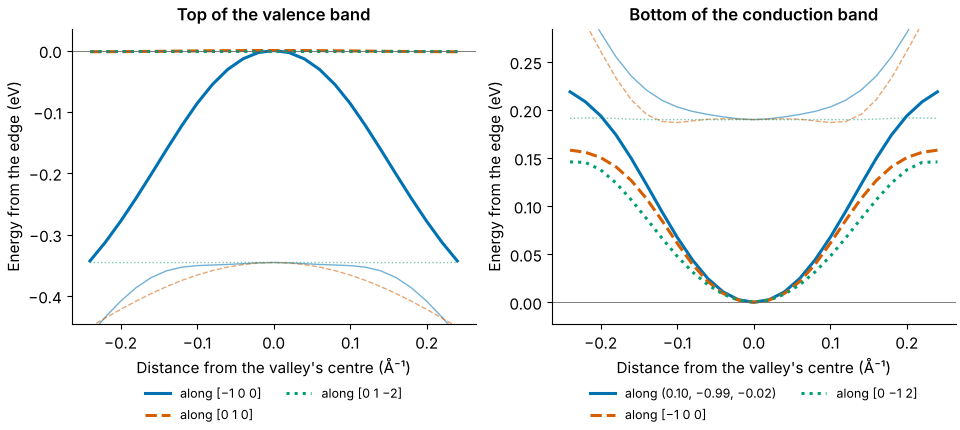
The interpolated bands of Dy5Al2N3F12 (S4) near each edge, in r²SCAN, along the three principal axes of that side's conductivity. Thick lines are the band at the edge, and thin ones any of the next three that come into view. The two panels have their own scales.

The band at the holes' edge, in eV from that edge, through k = (0, 0, 0):

| Distance (Å⁻¹) | Along [−1 0 0] | Along [0 1 0] | Along [0 1 −2] |
| --- | --- | --- | --- |
| −0.24 | −0.3431 | −0.0020 | 0.0000 |
| −0.22 | −0.3128 | −0.0019 | 0.0000 |
| −0.20 | −0.2785 | −0.0018 | 0.0000 |
| −0.18 | −0.2412 | −0.0016 | 0.0000 |
| −0.16 | −0.2018 | −0.0014 | 0.0000 |
| −0.14 | −0.1616 | −0.0012 | 0.0000 |
| −0.12 | −0.1225 | −0.0009 | 0.0000 |
| −0.10 | −0.0863 | −0.0006 | 0.0000 |
| −0.08 | −0.0553 | −0.0004 | 0.0000 |
| −0.06 | −0.0308 | −0.0002 | 0.0000 |
| −0.04 | −0.0135 | −0.0001 | 0.0000 |
| −0.02 | −0.0033 | 0.0000 | 0.0000 |
| 0.00 | 0.0000 | 0.0000 | 0.0000 |
| 0.02 | −0.0033 | 0.0000 | 0.0000 |
| 0.04 | −0.0135 | −0.0001 | 0.0000 |
| 0.06 | −0.0308 | −0.0002 | 0.0000 |
| 0.08 | −0.0553 | −0.0004 | 0.0000 |
| 0.10 | −0.0863 | −0.0006 | 0.0000 |
| 0.12 | −0.1225 | −0.0009 | 0.0000 |
| 0.14 | −0.1616 | −0.0012 | 0.0000 |
| 0.16 | −0.2018 | −0.0014 | 0.0000 |
| 0.18 | −0.2412 | −0.0016 | 0.0000 |
| 0.20 | −0.2785 | −0.0018 | 0.0000 |
| 0.22 | −0.3128 | −0.0019 | 0.0000 |
| 0.24 | −0.3431 | −0.0020 | 0.0000 |

Its rise is its mean move away from the gap at ±0.04 Å⁻¹, and a parabola has m/mₑ = 3.81 eV Å² × k² over that rise. These masses are the fitted series' at this one point, and the next section's average over all the warm carriers.

| Along | Rise (meV) | Mass (mₑ) |
| --- | --- | --- |
| [−1 0 0] | 13.50 | 0.45 |
| [0 1 0] | 0.10 | flat |
| [0 1 −2] | 0.00 | flat |

The band at the electrons' edge, in eV from that edge, through k = (0, 0, 0):

| Distance (Å⁻¹) | Along (0.10, −0.99, −0.02) | Along [−1 0 0] | Along [0 −1 2] |
| --- | --- | --- | --- |
| −0.24 | 0.2188 | 0.1581 | 0.1459 |
| −0.22 | 0.2084 | 0.1559 | 0.1454 |
| −0.20 | 0.1938 | 0.1504 | 0.1376 |
| −0.18 | 0.1740 | 0.1408 | 0.1240 |
| −0.16 | 0.1495 | 0.1265 | 0.1064 |
| −0.14 | 0.1222 | 0.1075 | 0.0868 |
| −0.12 | 0.0942 | 0.0850 | 0.0667 |
| −0.10 | 0.0675 | 0.0613 | 0.0478 |
| −0.08 | 0.0439 | 0.0393 | 0.0314 |
| −0.06 | 0.0246 | 0.0215 | 0.0181 |
| −0.04 | 0.0107 | 0.0091 | 0.0083 |
| −0.02 | 0.0026 | 0.0022 | 0.0021 |
| 0.00 | 0.0000 | 0.0000 | 0.0000 |
| 0.02 | 0.0026 | 0.0022 | 0.0021 |
| 0.04 | 0.0107 | 0.0091 | 0.0083 |
| 0.06 | 0.0246 | 0.0215 | 0.0181 |
| 0.08 | 0.0439 | 0.0393 | 0.0314 |
| 0.10 | 0.0675 | 0.0613 | 0.0478 |
| 0.12 | 0.0942 | 0.0850 | 0.0667 |
| 0.14 | 0.1222 | 0.1075 | 0.0868 |
| 0.16 | 0.1495 | 0.1265 | 0.1064 |
| 0.18 | 0.1740 | 0.1408 | 0.1240 |
| 0.20 | 0.1938 | 0.1504 | 0.1376 |
| 0.22 | 0.2084 | 0.1559 | 0.1454 |
| 0.24 | 0.2188 | 0.1581 | 0.1459 |

Its rises and masses are found in the same way.

| Along | Rise (meV) | Mass (mₑ) |
| --- | --- | --- |
| (0.10, −0.99, −0.02) | 10.70 | 0.57 |
| [−1 0 0] | 9.10 | 0.67 |
| [0 −1 2] | 8.30 | 0.73 |

### Effective masses

The mass that counts for conduction averages over every valley and band that the carriers occupy. With one time τ between collisions, σ = ne²τ/m, so the calculated σ/τ and n give the tensor 1/m without any knowledge of τ.

For holes at 300 K, BoltzTraP2 returned these densities and conductivities, with σ/τ in 10¹⁶ S/(m s):

| Fermi level into the band (eV) | Holes per cm³ | xx | xy | xz | yy | yz | zz |
| --- | --- | --- | --- | --- | --- | --- | --- |
| −0.260 | 1.19×10¹⁶ | 0.0748 | 0.0000 | 0.0000 | 0.0000 | 0.0000 | 0.0000 |
| −0.240 | 2.57×10¹⁶ | 0.1622 | 0.0000 | −0.0001 | 0.0000 | 0.0000 | 0.0000 |
| −0.220 | 5.58×10¹⁶ | 0.3515 | 0.0001 | −0.0002 | 0.0001 | 0.0000 | 0.0000 |
| −0.200 | 1.21×10¹⁷ | 0.7619 | 0.0002 | −0.0005 | 0.0001 | 0.0000 | 0.0000 |
| −0.180 | 2.62×10¹⁷ | 1.6509 | 0.0005 | −0.0010 | 0.0003 | 0.0000 | 0.0000 |
| −0.160 | 5.67×10¹⁷ | 3.5759 | 0.0010 | −0.0021 | 0.0006 | 0.0000 | 0.0000 |
| −0.140 | 1.23×10¹⁸ | 7.7387 | 0.0022 | −0.0046 | 0.0012 | 0.0000 | 0.0000 |
| −0.120 | 2.65×10¹⁸ | 16.7162 | 0.0047 | −0.0099 | 0.0026 | 0.0000 | 0.0000 |
| −0.100 | 5.71×10¹⁸ | 35.9639 | 0.0102 | −0.0213 | 0.0056 | 0.0000 | 0.0001 |
| −0.080 | 1.22×10¹⁹ | 76.7186 | 0.0219 | −0.0454 | 0.0118 | 0.0000 | 0.0001 |
| −0.060 | 2.55×10¹⁹ | 160.8030 | 0.0467 | −0.0951 | 0.0242 | −0.0001 | 0.0003 |
| −0.040 | 5.17×10¹⁹ | 325.5830 | 0.0973 | −0.1925 | 0.0467 | −0.0001 | 0.0005 |
| −0.020 | 9.86×10¹⁹ | 619.6250 | 0.1935 | −0.3663 | 0.0818 | −0.0002 | 0.0010 |

Between those rows, the 1.0×10¹⁷ holes per cm³ of a net doping of 10¹⁷ have this σ/τ, in the same unit:

```
    0.6301     0.0002    -0.0004
    0.0002     0.0001     0.0000
   -0.0004     0.0000     0.0000
```

Dividing by ne²/mₑ = 0.2818, also in that unit, gives 1/m in 1/mₑ:

```
    2.236     0.001    -0.001
    0.001     0.000     0.000
   -0.001     0.000     0.000
```

Its principal masses are 0.45 along [1 0 0], over 30 along [0 1 0] and over 30 along [0 −1 2]. The conductivity mass of grains side by side is their harmonic mean, 1.34 mₑ. The Fermi level lies 0.205 eV from the edge, inside the gap, where one parabolic band of free electrons would hold 9.06×10¹⁵ per cm³. The density-of-states mass is therefore (1.00×10¹⁷/9.06×10¹⁵)^(2/3) = 4.96 mₑ.

With four different tenths of the k-points left out of the fit, though never the two at the edges, the conductivity mass is 1.343, 1.342, 1.341 and 1.341. Its largest change, 0.0015 mₑ, is taken as the error from the sampling.

For electrons at 300 K, BoltzTraP2 returned these densities and conductivities, with σ/τ in 10¹⁶ S/(m s):

| Fermi level into the band (eV) | Electrons per cm³ | xx | xy | xz | yy | yz | zz |
| --- | --- | --- | --- | --- | --- | --- | --- |
| −0.190 | 1.30×10¹⁶ | 0.0348 | −0.0007 | 0.0006 | 0.0417 | 0.0004 | 0.0266 |
| −0.170 | 2.81×10¹⁶ | 0.0755 | −0.0015 | 0.0014 | 0.0904 | 0.0009 | 0.0576 |
| −0.150 | 6.08×10¹⁶ | 0.1636 | −0.0033 | 0.0030 | 0.1958 | 0.0019 | 0.1248 |
| −0.130 | 1.32×10¹⁷ | 0.3541 | −0.0071 | 0.0064 | 0.4239 | 0.0041 | 0.2701 |
| −0.110 | 2.85×10¹⁷ | 0.7653 | −0.0153 | 0.0139 | 0.9162 | 0.0089 | 0.5837 |
| −0.090 | 6.15×10¹⁷ | 1.6485 | −0.0330 | 0.0299 | 1.9743 | 0.0192 | 1.2570 |
| −0.070 | 1.32×10¹⁸ | 3.5262 | −0.0708 | 0.0643 | 4.2260 | 0.0411 | 2.6870 |
| −0.050 | 2.82×10¹⁸ | 7.4349 | −0.1501 | 0.1370 | 8.9228 | 0.0869 | 5.6572 |
| −0.030 | 5.91×10¹⁸ | 15.2440 | −0.3114 | 0.2867 | 18.3481 | 0.1793 | 11.5660 |
| −0.010 | 1.21×10¹⁹ | 29.7603 | −0.6233 | 0.5812 | 36.0300 | 0.3543 | 22.4615 |
| +0.010 | 2.37×10¹⁹ | 53.9649 | −1.1911 | 1.1218 | 66.0560 | 0.6557 | 40.3682 |
| +0.030 | 4.46×10¹⁹ | 89.2366 | −2.1717 | 2.0291 | 111.3310 | 1.1156 | 65.7974 |
| +0.050 | 8.18×10¹⁹ | 134.0840 | −3.8176 | 3.4025 | 172.3710 | 1.7264 | 96.5231 |

Between those rows, the 1.0×10¹⁷ electrons per cm³ of a net doping of 10¹⁷ have this σ/τ, in the same unit:

```
    0.2688    -0.0054     0.0049
   -0.0054     0.3218     0.0031
    0.0049     0.0031     0.2051
```

Dividing by ne²/mₑ = 0.2818, also in that unit, gives 1/m in 1/mₑ:

```
    0.954    -0.019     0.017
   -0.019     1.142     0.011
    0.017     0.011     0.728
```

Its principal masses are 0.87 along (−0.10, 0.99, 0.02), 1.0 along [1 0 0] and 1.4 along [0 −1 2]. The conductivity mass of grains side by side is their harmonic mean, 1.06 mₑ. The Fermi level lies 0.137 eV from the edge, inside the gap, where one parabolic band of free electrons would hold 1.24×10¹⁷ per cm³. The density-of-states mass is therefore (1.00×10¹⁷/1.24×10¹⁷)^(2/3) = 0.864 mₑ.

With four different tenths of the k-points left out of the fit, though never the two at the edges, the conductivity mass is 1.048, 1.061, 1.057 and 1.079. Its largest change, 0.017 mₑ, is taken as the error from the sampling. BoltzTraP2's four fits and sums, for both carriers, took 16 s on 4 CPUs (AMD EPYC).

Hotter carriers reach further from the edge, where a band is no longer a parabola and other valleys begin:

| Carriers | T (K) | Lightest | Middle | Heaviest | Conductivity mass | Density-of-states mass |
| --- | --- | --- | --- | --- | --- | --- |
| holes | 300 | 0.447 | over 30 | over 30 | 1.34 | 4.96 |
| holes | 600 | 0.466 | over 30 | over 30 | 1.40 | 3.20 |
| holes | 900 | 0.508 | over 30 | over 30 | 1.52 | 2.52 |
| electrons | 300 | 0.874 | 1.05 | 1.38 | 1.06 | 0.864 |
| electrons | 600 | 2.80 | 3.84 | 6.21 | 3.85 | 1.81 |
| electrons | 900 | 4.67 | 6.73 | 13.5 | 6.87 | 2.38 |

### The undoped crystal

A band holds carriers as N = 2(m kT/2πħ²)^(3/2) levels at its edge would, with m the density-of-states mass above. Heat then excites nᵢ = √(N_c N_v) exp(−E_g/2kT) of each kind. The gap is 4.042 eV, as these bands have it, with no hybrid's correction, which may make nᵢ too high, and is kept at its value for atoms at rest.

| T (K) | N_c (per cm³) | N_v (per cm³) | E_g/2kT | nᵢ (per cm³) | Fermi level above the valence top (eV) |
| --- | --- | --- | --- | --- | --- |
| 300 | 2.02×10¹⁹ | 2.77×10²⁰ | 78.18 | 8.34×10⁻¹⁵ | 2.055 |
| 600 | 1.72×10²⁰ | 4.06×10²⁰ | 39.09 | 2800 | 2.043 |
| 900 | 4.78×10²⁰ | 5.21×10²⁰ | 26.06 | 2.40×10⁹ | 2.024 |

### The Hall effect

With one kind of carrier alone, a Hall measurement gives n/r in place of the carriers' density n. With one time between collisions, the factor r is 1 for a single parabolic band, and departs from it where bands are warped or where light and heavy carriers conduct together. The sums were taken on a mesh of 99×63×35. For each carrier, S is the sum of v²(−∂f/∂E) along an axis, in 1/mₑ, and A is that of the slopes times the band's curvature in the plane of two axes, in 1/mₑ². For a field along axis 3, r₃ = A₁₂/(S₁S₂), and likewise for the others. None is given where the carriers would have to move along an axis with a mass over 3, since they would hop. A time that changes with energy would raise r. The fit and these sums took 7 s on 16 CPUs (AMD EPYC).

For electrons, axes 1, 2 and 3 lie along (0.10, −1.00, −0.02), [−1 0 0] and [0 −1 2].

| T (K) | Per cm³ | S₁ | S₂ | S₃ | A₂₃ | A₁₃ | A₁₂ | r₁ | r₂ | r₃ |
| --- | --- | --- | --- | --- | --- | --- | --- | --- | --- | --- |
| 300 | 10¹⁷ | 1.144 | 0.9537 | 0.7264 | 1.045 | 1.223 | 1.560 | 1.51 | 1.47 | 1.43 |
| 300 | 10¹⁹ | 1.076 | 0.8887 | 0.6705 | 0.9495 | 1.117 | 1.431 | 1.59 | 1.55 | 1.50 |
| 300 | 10²⁰ | 0.6987 | 0.5349 | 0.3794 | 0.4725 | 0.5850 | 0.7560 | 2.33 | 2.21 | 2.02 |
| 600 | 10¹⁷ | 0.3574 | 0.2603 | 0.1611 | 0.1973 | 0.2424 | 0.3255 | 4.70 | 4.21 | 3.50 |
| 600 | 10¹⁹ | 0.3523 | 0.2558 | 0.1574 | 0.1917 | 0.2360 | 0.3174 | 4.76 | 4.26 | 3.52 |
| 600 | 10²⁰ | 0.3139 | 0.2223 | 0.1303 | 0.1518 | 0.1894 | 0.2587 | 5.24 | 4.63 | 3.71 |
| 900 | 10¹⁷ | 0.2140 | 0.1486 | 0.07405 | 0.07899 | 0.09802 | 0.1467 | 7.19 | 6.19 | 4.62 |
| 900 | 10¹⁹ | 0.2129 | 0.1476 | 0.07333 | 0.07798 | 0.09681 | 0.1452 | 7.21 | 6.20 | 4.62 |
| 900 | 10²⁰ | 0.2036 | 0.1401 | 0.06737 | 0.06970 | 0.08685 | 0.1328 | 7.39 | 6.33 | 4.66 |

### Limits

A mass's error bar is its largest change when a tenth of the k-points is left out of the fit. That covers the sampling alone, and not the functional or the model. Along [0 1 0] and [0 −1 2] the holes' mass is over 3, so their motion that way would be by hopping, and band transport's values along it aren't to be believed. Spin–orbit coupling is left out of S4, though heavy elements make up much of a band edge in the run that relaxed the cell, so that side's mass is uncertain. The 4f electrons are held in the core, so their levels and moments, which may trap or scatter carriers, are left out. No Boltzmann mobility is given. It would need the static permittivity and the elastic constants of this cell from DFT. Whether the crystal can be doped is a question for its defects.

